# Simulated properties of Ta5Sb4As5Se8N18, polymorph S41

The nominal charges in Ta5Sb4As5Se8N18 are Ta +5, Sb +5, As +5, Se -2 and N -3. A structure search gave the polymorphs and their orderings their names. “The learned potential” is the interatomic potential of that search. These logs supplement a report on the compound, whose other calculations supply the inputs that aren't derived here.

S41, an ordered state, as relaxed in r²SCAN+rVV10 with no U, in fractional coordinates:
P1; a 3.682, b 13.017, c 19.704, α 83.1, β 86.6, γ 82.2
Ta 0.195 0.418 0.822
Ta 0.632 0.606 0.728
Ta 0.599 0.591 0.862
Ta 0.482 0.831 0.862
Ta 0.033 0.804 0.745
Sb 0.833 0.151 0.800
Sb 0.909 0.857 0.064
Sb 0.539 0.429 0.134
Sb 0.902 0.650 0.241
As 0.974 0.575 0.122
As 0.117 0.706 0.632
As 0.373 0.019 0.910
As 0.434 0.536 0.309
As 0.836 0.046 0.990
Se 0.196 0.522 0.649
Se 0.356 0.920 0.142
Se 0.129 0.478 0.942
Se 0.488 0.928 0.686
Se 0.741 0.279 0.891
Se 0.511 0.706 0.962
Se 0.297 0.272 0.732
Se 0.523 0.376 0.262
N 0.915 0.154 0.198
N 0.921 0.146 0.609
N 0.436 0.358 0.516
N 0.554 0.731 0.787
N 0.210 0.855 0.363
N 0.790 0.102 0.239
N 0.117 0.589 0.807
N 0.717 0.615 0.491
N 0.683 0.463 0.788
N 0.773 0.656 0.440
N 0.591 0.894 0.506
N 0.961 0.208 0.397
N 0.145 0.143 0.379
N 0.692 0.967 0.485
N 0.356 0.902 0.323
N 0.257 0.391 0.474
N 0.059 0.143 0.558
N 0.972 0.870 0.833
Ta has 4 to 7 Se/N at 1.97–2.81 Å (uncounted ones from 2.89); Sb has 1 to 4 Se at 2.55–4.30 Å (uncounted ones from 3.47, among them N); As has 0 or 1 Se at 2.35 Å; N–N contacts of 1.10 Å; As–As contacts of 2.48 Å.
By those neighbours, the Ta polyhedra share corners, edges and faces with one another and form chains; the Sb polyhedra share corners and edges with one another and form chains; no two As share an anion. All the bonds between cations and anions together form isolated groups and chains.

A calculation below may use another cell or other axes, or relax the structure again.

## Charges and bonding of Ta5Sb4As5Se8N18 in polymorph S41

It is one ordered structure, in space group P1.

Bader's analysis divides space at the surfaces across which the electron density has no gradient, so that each nucleus has a basin. The basins were found in the density of all electrons, rebuilt from the projector-augmented waves, with the weights of Yu and Trinkle in critic2. The smooth valence density was then added up in them, since a grid can't resolve the cusps at the nuclei.

The cell has 40 atoms, and these vectors in Å, which fix the axes x, y and z and all fractional coordinates: a₁ = (3.6822, 0.0024, -0.0018); a₂ = (1.7574, 12.8976, -0.0041); a₃ = (1.1595, 2.2493, 19.5407). The density is that of r²SCAN+rVV10 in VASP at 600 eV, on a 6×2×2 mesh of k-points, and is tabulated on a grid of 54×192×288 points.

```
       N       E                     dE             d eps       ncg     rms          rms(c)
DAV:   1    -0.715824852860E+03   -0.71582E+03   -0.12700E+01 11720   0.241E+01    0.770E+01
DAV:   2    -0.715212415433E+03    0.61244E+00   -0.17023E+00 12096   0.113E+01    0.500E+01
DAV:   3    -0.715521023727E+03   -0.30861E+00   -0.24628E+00 12280   0.742E+00    0.419E+00
DAV:   4    -0.715226357454E+03    0.29467E+00   -0.11113E+00 11832   0.520E+00    0.180E+00
DAV:   5    -0.715236509847E+03   -0.10152E-01   -0.20797E-01 12512   0.193E+00    0.150E+00
DAV:   6    -0.715227487664E+03    0.90222E-02   -0.41367E-02 12616   0.108E+00    0.487E-01
DAV:   7    -0.715224611327E+03    0.28763E-02   -0.15701E-02 12400   0.539E-01    0.228E-01
DAV:   8    -0.715223540372E+03    0.10710E-02   -0.43896E-03 12304   0.353E-01    0.121E-01
DAV:   9    -0.715223248851E+03    0.29152E-03   -0.18684E-03 11760   0.177E-01    0.820E-02
DAV:  10    -0.715223183195E+03    0.65656E-04   -0.56940E-04 10880   0.103E-01    0.500E-02
DAV:  11    -0.715223130909E+03    0.52286E-04   -0.19071E-04  8752   0.831E-02    0.212E-02
DAV:  12    -0.715223133450E+03   -0.25408E-05   -0.12280E-04  7664   0.585E-02    0.106E-02
DAV:  13    -0.715223135617E+03   -0.21678E-05   -0.24387E-05  5664   0.449E-02
   1 F= -.71522314E+03 E0= -.71522293E+03  d E =-.417753E-03
```

This is critic2's table, with the atoms in order of atomic number. Volumes are in bohr³, each of 0.14818 Å³. The last column has the valence electrons in each basin, and the columns cp, ncp and mult, which label the sites, aren't used. Nor are Pop and Lap, the sums of the whole density and its Laplacian, which the cusps spoil.

```
* Integrated atomic properties
# Integrable properties 1 to 4
# Id   cp   ncp   Name  Z   mult     Volume            Pop             Lap          electrons
  1    1    1      N    7   --   1.50898962E+02  7.01118711E+00 -2.76025513E-02  5.03100006E+00
  2    2    2      N    7   --   1.25015278E+02  7.02939809E+00  6.27948702E-02  5.02916249E+00
  3    3    3      N    7   --   1.40373793E+02  6.99211529E+00  3.69895543E-01  5.02289337E+00
  4    4    4      N    7   --   6.98443685E+01  8.63073147E+00 -2.28552535E-01  6.63276266E+00
  5    5    5      N    7   --   1.37168184E+02  7.02682999E+00 -2.35214073E-02  5.04357275E+00
  6    6    6      N    7   --   1.33143855E+02  6.96587174E+00  7.94237387E-02  4.99291481E+00
  7    7    7      N    7   --   7.37276239E+01  8.53451392E+00 -1.58373881E+00  6.53040996E+00
  8    8    8      N    7   --   1.31777699E+02  7.04051973E+00  8.53609270E-02  5.04806368E+00
  9    9    9      N    7   --   7.80891341E+01  8.58495251E+00  1.09513015E-01  6.48340035E+00
  10   10   10     N    7   --   1.33871334E+02  7.00709060E+00  7.46662689E-03  4.98130891E+00
  11   11   11     N    7   --   1.35291660E+02  6.99909449E+00  1.72851893E-01  5.01481488E+00
  12   12   12     N    7   --   1.34811820E+02  7.07900639E+00 -1.33416079E-02  5.02856578E+00
  13   13   13     N    7   --   1.37718085E+02  6.98753391E+00 -5.07739364E-02  4.98013771E+00
  14   14   14     N    7   --   1.37427272E+02  6.96669865E+00 -1.78641567E-02  4.99766510E+00
  15   15   15     N    7   --   1.35417584E+02  6.99637680E+00  2.18785776E-01  4.97151522E+00
  16   16   16     N    7   --   1.37102594E+02  6.99703226E+00 -8.47977899E-02  4.99149687E+00
  17   17   17     N    7   --   1.34111192E+02  6.98127367E+00  2.85265960E-02  4.99337368E+00
  18   18   18     N    7   --   9.59041123E+01  8.51659648E+00  4.82144723E-01  6.49783086E+00
  19   19   19     As   33  --   1.92880507E+02  3.22857458E+01  2.23261291E-01  1.54138247E+01
  20   20   20     As   33  --   1.99107707E+02  3.20145108E+01 -2.26531357E-01  1.53763777E+01
  21   21   21     As   33  --   1.67544700E+02  3.27816881E+01 -1.40419393E-01  1.54291886E+01
  22   22   22     As   33  --   2.02955239E+02  3.22641450E+01  1.48661068E-01  1.50556584E+01
  23   23   23     As   33  --   2.26247904E+02  3.38752237E+01 -1.37734259E-01  1.50106926E+01
  24   24   24     Se   34  --   2.16147358E+02  3.35217132E+01  3.77237687E-01  6.54680317E+00
  25   25   25     Se   34  --   2.54841718E+02  3.37214883E+01 -2.42925461E-01  6.58026457E+00
  26   26   26     Se   34  --   2.16304803E+02  3.46022077E+01 -3.78684153E-01  6.78457854E+00
  27   27   27     Se   34  --   2.45041265E+02  3.34185550E+01 -1.77898541E-01  6.83039678E+00
  28   28   28     Se   34  --   2.13080700E+02  3.32515499E+01  1.79245817E-01  6.70457895E+00
  29   29   29     Se   34  --   2.01090256E+02  3.33603288E+01  4.97781559E-02  6.80228227E+00
  30   30   30     Se   34  --   2.20730522E+02  3.40437223E+01 -6.47352183E-01  6.66757676E+00
  31   31   31     Se   34  --   2.29301580E+02  3.30279110E+01 -1.41834522E-01  6.41976717E+00
  32   32   32     Sb   51  --   1.71391260E+02  4.90346676E+01  9.97709857E-02  1.40577601E+01
  33   33   33     Sb   51  --   1.79209182E+02  4.83894875E+01  9.90088114E-02  1.42453501E+01
  34   34   34     Sb   51  --   2.62112249E+02  4.85132958E+01 -2.30047862E-02  1.44062840E+01
  35   35   35     Sb   51  --   2.31250726E+02  4.87832383E+01 -5.04680376E-02  1.46119354E+01
  36   36   36     Ta   73  --   7.89323694E+01  6.78698871E+01  7.95084415E-01  1.08224779E+01
  37   37   37     Ta   73  --   8.20937253E+01  6.77435888E+01 -3.87211312E-02  1.11021538E+01
  38   38   38     Ta   73  --   8.20022520E+01  6.53614330E+01  3.06531867E-01  1.10667841E+01
  39   39   39     Ta   73  --   8.51853194E+01  6.75136639E+01 -4.69008312E-01  1.08699600E+01
  40   40   40     Ta   73  --   8.31609134E+01  6.69718247E+01  8.09431127E-01  1.09244128E+01
------------------------------------------------------------------------------------------------
  Sum                            6.26230681E+03  1.09469670E+03 -7.73192621E-12  3.37999998E+02
```

critic2 took 9.8 s, reading the grids included, with 16 threads (Intel(R) Xeon(R) Processor).

The basins hold 338.000 of the cell's 338 valence electrons, and fill 927.98 of its 927.98 Å³. An atom's charge is the valence count that the calculation gives it, less the electrons N in its basin. Its radius is that of a sphere of the basin's volume.

| Site | Atoms | Fractional position | Valence | N | Charge (e) | Volume (Å³) | Radius (Å) |
| --- | --- | --- | --- | --- | --- | --- | --- |
| Ta1 | 1 | 0.195 0.418 0.822 | 13 | 10.822 | +2.178 | 11.70 | 1.41 |
| Ta2 | 1 | 0.632 0.606 0.728 | 13 | 11.102 | +1.898 | 12.17 | 1.43 |
| Ta3 | 1 | 0.599 0.591 0.862 | 13 | 11.067 | +1.933 | 12.15 | 1.43 |
| Ta4 | 1 | 0.482 0.831 0.862 | 13 | 10.870 | +2.130 | 12.62 | 1.44 |
| Ta5 | 1 | 0.033 0.804 0.745 | 13 | 10.924 | +2.076 | 12.32 | 1.43 |
| Sb1 | 1 | 0.833 0.151 0.800 | 15 | 14.058 | +0.942 | 25.40 | 1.82 |
| Sb2 | 1 | 0.909 0.857 0.064 | 15 | 14.245 | +0.755 | 26.56 | 1.85 |
| Sb3 | 1 | 0.539 0.429 0.134 | 15 | 14.406 | +0.594 | 38.84 | 2.10 |
| Sb4 | 1 | 0.902 0.650 0.241 | 15 | 14.612 | +0.388 | 34.27 | 2.01 |
| As1 | 1 | 0.974 0.575 0.122 | 15 | 15.414 | -0.414 | 28.58 | 1.90 |
| As2 | 1 | 0.117 0.706 0.632 | 15 | 15.376 | -0.376 | 29.50 | 1.92 |
| As3 | 1 | 0.373 0.019 0.910 | 15 | 15.429 | -0.429 | 24.83 | 1.81 |
| As4 | 1 | 0.434 0.536 0.309 | 15 | 15.056 | -0.056 | 30.07 | 1.93 |
| As5 | 1 | 0.836 0.046 0.990 | 15 | 15.011 | -0.011 | 33.53 | 2.00 |
| Se1 | 1 | 0.196 0.522 0.649 | 6 | 6.547 | -0.547 | 32.03 | 1.97 |
| Se2 | 1 | 0.355 0.920 0.142 | 6 | 6.580 | -0.580 | 37.76 | 2.08 |
| Se3 | 1 | 0.129 0.478 0.942 | 6 | 6.785 | -0.785 | 32.05 | 1.97 |
| Se4 | 1 | 0.488 0.928 0.686 | 6 | 6.830 | -0.830 | 36.31 | 2.05 |
| Se5 | 1 | 0.741 0.279 0.891 | 6 | 6.705 | -0.705 | 31.58 | 1.96 |
| Se6 | 1 | 0.511 0.706 0.962 | 6 | 6.802 | -0.802 | 29.80 | 1.92 |
| Se7 | 1 | 0.297 0.272 0.732 | 6 | 6.668 | -0.668 | 32.71 | 1.98 |
| Se8 | 1 | 0.523 0.376 0.262 | 6 | 6.420 | -0.420 | 33.98 | 2.01 |
| N1 | 1 | 0.915 0.154 0.198 | 5 | 5.031 | -0.031 | 22.36 | 1.75 |
| N2 | 1 | 0.921 0.146 0.609 | 5 | 5.029 | -0.029 | 18.53 | 1.64 |
| N3 | 1 | 0.436 0.358 0.516 | 5 | 5.023 | -0.023 | 20.80 | 1.71 |
| N4 | 1 | 0.554 0.731 0.787 | 5 | 6.633 | -1.633 | 10.35 | 1.35 |
| N5 | 1 | 0.210 0.855 0.363 | 5 | 5.044 | -0.044 | 20.33 | 1.69 |
| N6 | 1 | 0.790 0.102 0.239 | 5 | 4.993 | +0.007 | 19.73 | 1.68 |
| N7 | 1 | 0.117 0.589 0.807 | 5 | 6.530 | -1.530 | 10.93 | 1.38 |
| N8 | 1 | 0.717 0.615 0.491 | 5 | 5.048 | -0.048 | 19.53 | 1.67 |
| N9 | 1 | 0.683 0.463 0.788 | 5 | 6.483 | -1.483 | 11.57 | 1.40 |
| N10 | 1 | 0.773 0.656 0.440 | 5 | 4.981 | +0.019 | 19.84 | 1.68 |
| N11 | 1 | 0.591 0.894 0.506 | 5 | 5.015 | -0.015 | 20.05 | 1.69 |
| N12 | 1 | 0.961 0.208 0.397 | 5 | 5.029 | -0.029 | 19.98 | 1.68 |
| N13 | 1 | 0.145 0.143 0.379 | 5 | 4.980 | +0.020 | 20.41 | 1.70 |
| N14 | 1 | 0.692 0.967 0.485 | 5 | 4.998 | +0.002 | 20.36 | 1.69 |
| N15 | 1 | 0.356 0.902 0.323 | 5 | 4.971 | +0.029 | 20.07 | 1.69 |
| N16 | 1 | 0.257 0.391 0.474 | 5 | 4.992 | +0.008 | 20.32 | 1.69 |
| N17 | 1 | 0.059 0.143 0.558 | 5 | 4.993 | +0.007 | 19.87 | 1.68 |
| N18 | 1 | 0.972 0.870 0.833 | 5 | 6.498 | -1.498 | 14.21 | 1.50 |

For an error bar the charges were found again in r²SCAN with lighter settings: 500 eV, a 4×1×1 mesh, a grid of 48×160×240 points and no rVV10.

```
* Integrated atomic properties
# Integrable properties 1 to 4
# Id   cp   ncp   Name  Z   mult     Volume            Pop             Lap          electrons
  1    1    1      N    7   --   1.51131271E+02  7.00419773E+00 -1.33450049E+00  5.03856687E+00
  2    2    2      N    7   --   1.24568146E+02  7.00679563E+00 -3.73171533E+00  5.00890726E+00
  3    3    3      N    7   --   1.40660975E+02  7.06551374E+00  4.39959828E-01  5.03728367E+00
  4    4    4      N    7   --   6.96689251E+01  8.65497952E+00  2.56529177E+00  6.62949637E+00
  5    5    5      N    7   --   1.36533706E+02  7.06452238E+00  1.45686934E-01  4.99371917E+00
  6    6    6      N    7   --   1.33151983E+02  6.97140713E+00 -2.96075535E-02  4.98459691E+00
  7    7    7      N    7   --   7.39461146E+01  8.49981418E+00 -1.18975281E+00  6.53359781E+00
  8    8    8      N    7   --   1.30875176E+02  6.95416610E+00 -5.09028684E-01  4.99024713E+00
  9    9    9      N    7   --   7.81016493E+01  8.59953733E+00  1.85029023E+00  6.48154027E+00
  10   10   10     N    7   --   1.34664999E+02  7.06934082E+00 -2.41088771E-01  5.03836442E+00
  11   11   11     N    7   --   1.34884454E+02  6.97026023E+00  1.47240372E+00  4.99657873E+00
  12   12   12     N    7   --   1.34258438E+02  6.99089901E+00  2.08573576E-01  4.99055831E+00
  13   13   13     N    7   --   1.38385141E+02  7.12577361E+00 -1.54533734E-01  5.01811410E+00
  14   14   14     N    7   --   1.37833865E+02  7.00705611E+00 -7.00533301E-02  5.01591916E+00
  15   15   15     N    7   --   1.36094429E+02  6.98427870E+00  3.69956753E-01  5.02098577E+00
  16   16   16     N    7   --   1.37042628E+02  6.92537926E+00 -2.18150737E-01  4.97691019E+00
  17   17   17     N    7   --   1.34279304E+02  7.10772277E+00 -1.80358909E-01  5.01271791E+00
  18   18   18     N    7   --   9.59899303E+01  8.52567465E+00  5.44574134E+00  6.49527321E+00
  19   19   19     As   33  --   1.92665802E+02  3.46111280E+01 -2.67595404E-02  1.54113784E+01
  20   20   20     As   33  --   1.98814783E+02  3.22085469E+01 -5.20381463E-01  1.53693992E+01
  21   21   21     As   33  --   1.67697025E+02  3.28239787E+01 -6.29128913E-01  1.54279487E+01
  22   22   22     As   33  --   2.02939580E+02  3.82260202E+01  9.93582582E-01  1.50580384E+01
  23   23   23     As   33  --   2.26058293E+02  3.20961438E+01  3.37632325E+00  1.50086745E+01
  24   24   24     Se   34  --   2.15812014E+02  3.29550051E+01 -1.14624809E-01  6.54396703E+00
  25   25   25     Se   34  --   2.55080443E+02  4.26970615E+01  1.39189569E-01  6.58569009E+00
  26   26   26     Se   34  --   2.16136162E+02  3.34174055E+01  3.10391410E-01  6.78048214E+00
  27   27   27     Se   34  --   2.44708589E+02  3.31951374E+01 -1.43059481E+00  6.82696953E+00
  28   28   28     Se   34  --   2.12853967E+02  3.30999030E+01 -8.06709965E-01  6.70344570E+00
  29   29   29     Se   34  --   2.01127271E+02  3.38642895E+01  2.13921978E+00  6.80332185E+00
  30   30   30     Se   34  --   2.20887188E+02  3.30347799E+01 -8.00961645E-01  6.67019529E+00
  31   31   31     Se   34  --   2.29185193E+02  3.90563774E+01 -1.07787885E+00  6.41785104E+00
  32   32   32     Sb   51  --   1.71428023E+02  8.01097373E+01  1.40161260E-01  1.40592798E+01
  33   33   33     Sb   51  --   1.79139956E+02  4.78646529E+01 -7.65797436E-01  1.42452424E+01
  34   34   34     Sb   51  --   2.61883900E+02  4.97509907E+01  1.45222419E+00  1.44048784E+01
  35   35   35     Sb   51  --   2.31207916E+02  5.15071027E+01  1.37331845E-01  1.46106095E+01
  36   36   36     Ta   73  --   7.91544354E+01  6.64884784E+01 -1.19501515E+00  1.08259322E+01
  37   37   37     Ta   73  --   8.24748303E+01  6.69196633E+01  1.47722715E+00  1.11066613E+01
  38   38   38     Ta   73  --   8.21006129E+01  6.66341517E+01 -3.35416860E+00  1.10692622E+01
  39   39   39     Ta   73  --   8.52927990E+01  9.34454335E+01 -2.99323660E+00  1.08757667E+01
  40   40   40     Ta   73  --   8.35868915E+01  6.42945943E+01 -1.28950706E+00  1.09316313E+01
------------------------------------------------------------------------------------------------
  Sum                            6.26230681E+03  1.17082790E+03  1.41520129E-11  3.38000003E+02
```

critic2 took 5.3 s, reading the grids included, with 16 threads (AMD EPYC).

Then they were found with those settings in the hybrid HSE06.

```
       N       E                     dE             d eps       ncg     rms          rms(c)
DAV:   1    -0.360089774857E+03   -0.36009E+03   -0.14892E+01  1952   0.215E+01    0.189E+02
DAV:   2    -0.360233987868E+03   -0.14421E+00   -0.12600E+00  2224   0.685E+00    0.221E+02
DAV:   3    -0.360212031161E+03    0.21957E-01   -0.11401E-01  2176   0.133E+00    0.195E+02
DAV:   4    -0.360203596119E+03    0.84350E-02   -0.67413E-02  2080   0.764E-01    0.173E+02
DAV:   5    -0.360201976514E+03    0.16196E-02   -0.14370E-02  2032   0.390E-01    0.139E+02
DAV:   6    -0.360202058921E+03   -0.82407E-04   -0.75822E-03  1712   0.273E-01    0.113E+02
DAV:   7    -0.360202639077E+03   -0.58016E-03   -0.27350E-03  1248   0.229E-01    0.886E+01
DAV:   8    -0.360203144485E+03   -0.50541E-03   -0.16527E-03  1104   0.338E-01    0.690E+01
DAV:   9    -0.360203566626E+03   -0.42214E-03   -0.14402E-03  1072   0.318E-01    0.541E+01
DAV:  10    -0.360203886716E+03   -0.32009E-03   -0.10136E-03  1008   0.435E-01    0.422E+01
DAV:  11    -0.360204178173E+03   -0.29146E-03   -0.15067E-03  1008   0.378E-01    0.338E+01
DAV:  12    -0.360204419733E+03   -0.24156E-03   -0.12789E-03  1008   0.445E-01    0.272E+01
DAV:  13    -0.360204666082E+03   -0.24635E-03   -0.16511E-03   992   0.357E-01    0.225E+01
DAV:  14    -0.360204880400E+03   -0.21432E-03   -0.14523E-03  1008   0.373E-01
   1 F= -.36020488E+03 E0= -.36020488E+03  d E =-.217622E-30
```

```
* Integrated atomic properties
# Integrable properties 1 to 4
# Id   cp   ncp   Name  Z   mult     Volume            Pop             Lap          electrons
  1    1    1      N    7   --   1.51334769E+02  7.00299379E+00 -1.35974992E+00  5.03768328E+00
  2    2    2      N    7   --   1.24756552E+02  7.00858098E+00 -3.47074881E+00  5.01106834E+00
  3    3    3      N    7   --   1.40865233E+02  7.06580415E+00  4.28710222E-01  5.03801781E+00
  4    4    4      N    7   --   6.98394773E+01  8.67688549E+00  2.65928618E+00  6.65069717E+00
  5    5    5      N    7   --   1.36625687E+02  7.06539616E+00  1.26036909E-01  4.99519657E+00
  6    6    6      N    7   --   1.33252757E+02  6.97301454E+00 -3.66815841E-02  4.98620039E+00
  7    7    7      N    7   --   7.40588473E+01  8.52228118E+00 -1.10538692E+00  6.55522322E+00
  8    8    8      N    7   --   1.30958578E+02  6.95651783E+00 -4.87718916E-01  4.99289309E+00
  9    9    9      N    7   --   7.82146580E+01  8.62264392E+00  1.80248799E+00  6.50389588E+00
  10   10   10     N    7   --   1.34659469E+02  7.06664771E+00 -2.54168273E-01  5.03634486E+00
  11   11   11     N    7   --   1.34984399E+02  6.97390551E+00  1.46695982E+00  5.00036019E+00
  12   12   12     N    7   --   1.34302568E+02  6.99126334E+00  2.14612780E-01  4.99153905E+00
  13   13   13     N    7   --   1.38445546E+02  7.12540618E+00 -1.50760383E-01  5.01822395E+00
  14   14   14     N    7   --   1.37790158E+02  7.00382532E+00 -5.75199156E-02  5.01287732E+00
  15   15   15     N    7   --   1.36159915E+02  6.98325870E+00  3.82855291E-01  5.02023284E+00
  16   16   16     N    7   --   1.37069900E+02  6.92515139E+00 -2.30431027E-01  4.97728207E+00
  17   17   17     N    7   --   1.34207005E+02  7.10552622E+00 -1.87798118E-01  5.01080710E+00
  18   18   18     N    7   --   9.60337691E+01  8.54767311E+00  5.43246727E+00  6.51626913E+00
  19   19   19     As   33  --   1.93478911E+02  3.46167501E+01 -9.60086590E-02  1.54188136E+01
  20   20   20     As   33  --   1.97952501E+02  3.21872460E+01 -5.67219421E-01  1.53462761E+01
  21   21   21     As   33  --   1.68373542E+02  3.28413970E+01 -6.36317672E-01  1.54440643E+01
  22   22   22     As   33  --   2.03029575E+02  3.82176814E+01  9.43299770E-01  1.50515257E+01
  23   23   23     As   33  --   2.26096813E+02  3.20872569E+01  3.62150529E+00  1.49980551E+01
  24   24   24     Se   34  --   2.15660745E+02  3.29638112E+01 -1.16818281E-01  6.55108380E+00
  25   25   25     Se   34  --   2.55306690E+02  4.27120838E+01  1.36456884E-01  6.59774452E+00
  26   26   26     Se   34  --   2.15576866E+02  3.34170837E+01  3.58452873E-01  6.77878909E+00
  27   27   27     Se   34  --   2.44516181E+02  3.32048050E+01 -1.43128311E+00  6.83524744E+00
  28   28   28     Se   34  --   2.12419765E+02  3.31049055E+01 -9.65844321E-01  6.70708651E+00
  29   29   29     Se   34  --   2.00790619E+02  3.38682042E+01  2.15554880E+00  6.80562867E+00
  30   30   30     Se   34  --   2.21336934E+02  3.30521466E+01 -6.10024575E-01  6.68676461E+00
  31   31   31     Se   34  --   2.29540632E+02  3.90694878E+01 -9.88564054E-01  6.43464350E+00
  32   32   32     Sb   51  --   1.70144004E+02  8.00793844E+01 -2.13852138E-01  1.40292567E+01
  33   33   33     Sb   51  --   1.78312295E+02  4.78522091E+01 -7.37021758E-01  1.42316351E+01
  34   34   34     Sb   51  --   2.61734985E+02  4.97422723E+01  1.39082371E+00  1.43999254E+01
  35   35   35     Sb   51  --   2.30747085E+02  5.15028625E+01  8.34476323E-02  1.46096342E+01
  36   36   36     Ta   73  --   7.92578549E+01  6.64632538E+01 -1.20019885E+00  1.08007158E+01
  37   37   37     Ta   73  --   8.29374646E+01  6.69146273E+01  1.57421387E+00  1.11015314E+01
  38   38   38     Ta   73  --   8.23763067E+01  6.66234482E+01 -3.49696415E+00  1.10586176E+01
  39   39   39     Ta   73  --   8.53128640E+01  9.34200004E+01 -3.09161657E+00  1.08499333E+01
  40   40   40     Ta   73  --   8.38448863E+01  6.42728238E+01 -1.28446787E+00  1.09082183E+01
------------------------------------------------------------------------------------------------
  Sum                            6.26230681E+03  1.17083052E+03  3.15496518E-11  3.38000003E+02
```

The error bar is the root of the sum of the squares of the two changes in each element's mean. It covers the settings and the choice between these two functionals, and not the choice of how to divide space.

| Element | First run (e) | Lighter settings (e) | HSE06 (e) | ± |
| --- | --- | --- | --- | --- |
| Ta | +2.043 | +2.038 | +2.056 | 0.019 |
| Sb | +0.670 | +0.670 | +0.682 | 0.012 |
| As | -0.257 | -0.255 | -0.252 | 0.004 |
| Se | -0.667 | -0.667 | -0.675 | 0.008 |
| N | -0.348 | -0.348 | -0.353 | 0.005 |

Hirshfeld's rule divides space otherwise. It shares the density at each point among the atoms in proportion to their free, neutral densities, and usually gives smaller charges. Here it was applied to the smooth valence density of the first run.

```
* Integrated atomic properties
# Integrable properties 1 to 4
# Id   cp   ncp   Name  Z   mult     Volume            Pop             Lap          electrons
  1    1    1      N    7   --   1.44051181E+02  6.98582151E+00 -9.64049749E-02  5.00549315E+00
  2    2    2      N    7   --   1.23172365E+02  7.00376401E+00 -1.04717404E-01  5.00333182E+00
  3    3    3      N    7   --   1.38664953E+02  6.97487056E+00 -2.80526380E-02  5.00558289E+00
  4    4    4      N    7   --   4.39532679E+01  7.30399816E+00 -1.89622755E+00  5.28867155E+00
  5    5    5      N    7   --   1.33967785E+02  6.99003968E+00 -3.95933476E-02  5.00674785E+00
  6    6    6      N    7   --   1.33174655E+02  6.97231209E+00 -3.79117794E-02  4.99926828E+00
  7    7    7      N    7   --   4.64893027E+01  7.29574308E+00 -1.97111898E+00  5.27916179E+00
  8    8    8      N    7   --   1.27721248E+02  6.99328248E+00 -9.97623670E-02  5.00078875E+00
  9    9    9      N    7   --   5.07386720E+01  7.44098475E+00 -1.71346313E+00  5.32068829E+00
  10   10   10     N    7   --   1.31046310E+02  7.02075607E+00 -8.34866741E-02  4.99512999E+00
  11   11   11     N    7   --   1.32344337E+02  6.98603435E+00 -7.14479545E-02  5.00177617E+00
  12   12   12     N    7   --   1.33906898E+02  7.05445168E+00 -3.45701145E-02  5.00391159E+00
  13   13   13     N    7   --   1.37715345E+02  7.01026655E+00  2.83821611E-03  5.00288981E+00
  14   14   14     N    7   --   1.36528680E+02  6.96642659E+00 -1.06369208E-02  4.99738816E+00
  15   15   15     N    7   --   1.35578909E+02  7.02164887E+00 -3.79239454E-02  4.99678407E+00
  16   16   16     N    7   --   1.35261079E+02  7.00444267E+00 -4.10441645E-02  4.99895689E+00
  17   17   17     N    7   --   1.33117663E+02  6.98814200E+00 -1.89123516E-02  5.00022854E+00
  18   18   18     N    7   --   5.75933722E+01  7.36915598E+00 -1.63949300E+00  5.33076428E+00
  19   19   19     As   33  --   1.78885772E+02  3.19729840E+01 -2.65960649E-01  1.50635439E+01
  20   20   20     As   33  --   1.91974280E+02  3.16493447E+01 -6.78874987E-02  1.49525967E+01
  21   21   21     As   33  --   1.52527521E+02  3.24323270E+01 -2.51152087E-01  1.50596624E+01
  22   22   22     As   33  --   2.06677569E+02  3.22193186E+01  7.88817738E-02  1.49609465E+01
  23   23   23     As   33  --   2.28256438E+02  3.38545626E+01  1.33465230E-02  1.49769626E+01
  24   24   24     Se   34  --   1.96337827E+02  3.29764108E+01 -5.32708546E-01  6.04141298E+00
  25   25   25     Se   34  --   2.23961413E+02  3.32706263E+01 -4.94384130E-01  6.14649465E+00
  26   26   26     Se   34  --   1.84883167E+02  3.39027844E+01 -7.11125505E-01  6.10761506E+00
  27   27   27     Se   34  --   2.05506540E+02  3.27723960E+01 -6.69044439E-01  6.20273901E+00
  28   28   28     Se   34  --   1.85860966E+02  3.26565551E+01 -6.94414890E-01  6.13092137E+00
  29   29   29     Se   34  --   1.67615441E+02  3.26697597E+01 -7.08057029E-01  6.13468570E+00
  30   30   30     Se   34  --   1.93467403E+02  3.34657657E+01 -6.34650519E-01  6.10885017E+00
  31   31   31     Se   34  --   2.12648235E+02  3.27053080E+01 -3.51448462E-01  6.13214115E+00
  32   32   32     Sb   51  --   2.07325868E+02  4.97061918E+01  8.61570489E-01  1.47138404E+01
  33   33   33     Sb   51  --   2.14403309E+02  4.89614557E+01  6.98067500E-01  1.48113955E+01
  34   34   34     Sb   51  --   2.91422990E+02  4.89630412E+01  5.47023450E-01  1.48715087E+01
  35   35   35     Sb   51  --   2.51065082E+02  4.90944643E+01  4.06046693E-01  1.49579867E+01
  36   36   36     Ta   73  --   1.38568993E+02  6.97038973E+01  2.33035573E+00  1.26437644E+01
  37   37   37     Ta   73  --   1.31684572E+02  6.93848309E+01  2.06305542E+00  1.27592834E+01
  38   38   38     Ta   73  --   1.30379780E+02  6.70030123E+01  2.12497953E+00  1.26986747E+01
  39   39   39     Ta   73  --   1.51767809E+02  6.92737746E+01  2.08179962E+00  1.26490341E+01
  40   40   40     Ta   73  --   1.42059809E+02  6.86757477E+01  2.09763611E+00  1.26383735E+01
------------------------------------------------------------------------------------------------
  Sum                            6.26230681E+03  1.09469670E+03  1.78610460E-10  3.37999998E+02
```

critic2 took 15.7 s, reading the grids included, with 16 threads (Intel(R) Xeon(R) Processor).

| Element | Valence | Mean N | Hirshfeld charge (e) | Bader charge (e) |
| --- | --- | --- | --- | --- |
| Ta | 13 | 12.678 | +0.322 | +2.043 |
| Sb | 15 | 14.839 | +0.161 | +0.670 |
| As | 15 | 15.003 | -0.003 | -0.257 |
| Se | 6 | 6.126 | -0.126 | -0.667 |
| N | 5 | 5.069 | -0.069 | -0.348 |

The nominal charges are oxidation states that were assumed with the composition, and not calculated, so they need not be this structure's. Against them the mean Bader charges are Ta +2.04 for +5 (41%), Sb +0.67 for +5 (13%), As -0.26 for +5 (the opposite sign), Se -0.67 for -2 (33%) and N -0.35 for -3 (12%).

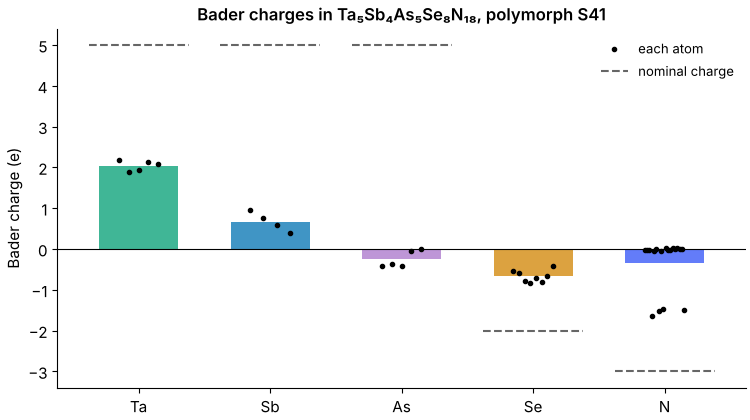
The Bader charge of each atom (dots) and each element's mean (bars), with the assumed nominal charges (dashed).

Neighbours are pairs with no third atom in the sphere that they span, and within 1.2 times either atom's nearest distance, with each distance scaled by the two covalent radii. A contact with under a fifth of the density of the densest one between the same elements is left out, as is one whose line dips twice. Along each pair's straight line the density of all electrons was interpolated, and its least value found. That lies close to the bond critical point of an unbent bond. It is low where closed shells touch, and higher where electrons are shared. Its place divides the distance into two radii.

| Pair | Distance (Å) | In the cell | Least density (e/Å³) | First radius (Å) | Second radius (Å) |
| --- | --- | --- | --- | --- | --- |
| N11–N14 | 1.097 | 1 | 4.813 | 0.55 | 0.55 |
| N12–N13 | 1.097 | 1 | 4.815 | 0.55 | 0.55 |
| N1–N6 | 1.098 | 1 | 4.809 | 0.55 | 0.55 |
| N10–N8 | 1.098 | 1 | 4.806 | 0.55 | 0.55 |
| N15–N5 | 1.098 | 1 | 4.814 | 0.55 | 0.55 |
| N16–N3 | 1.098 | 1 | 4.812 | 0.55 | 0.55 |
| N17–N2 | 1.098 | 1 | 4.809 | 0.55 | 0.55 |
| Ta4–N18 | 1.975 | 1 | 0.983 | 1.05 | 0.93 |
| Ta4–N18 | 1.978 | 1 | 0.976 | 1.05 | 0.93 |
| Ta1–N9 | 2.024 | 1 | 0.923 | 1.07 | 0.95 |
| Ta5–N18 | 2.024 | 1 | 0.899 | 1.07 | 0.95 |
| Ta1–N9 | 2.027 | 1 | 0.917 | 1.07 | 0.95 |
| Ta2–N9 | 2.068 | 1 | 0.844 | 1.10 | 0.97 |
| Ta4–N4 | 2.069 | 1 | 0.765 | 1.10 | 0.97 |
| Ta2–N4 | 2.099 | 1 | 0.726 | 1.09 | 1.01 |
| Ta3–N7 | 2.143 | 1 | 0.693 | 1.11 | 1.03 |
| Ta3–N7 | 2.144 | 1 | 0.692 | 1.11 | 1.03 |
| Ta5–N4 | 2.180 | 1 | 0.643 | 1.13 | 1.05 |
| Ta5–N4 | 2.182 | 1 | 0.640 | 1.13 | 1.05 |
| Ta1–N7 | 2.197 | 1 | 0.646 | 1.14 | 1.05 |
| Ta3–N4 | 2.206 | 1 | 0.580 | 1.15 | 1.06 |
| Ta3–N9 | 2.325 | 1 | 0.470 | 1.19 | 1.14 |
| Ta2–N7 | 2.397 | 1 | 0.380 | 1.22 | 1.17 |
| Ta2–N7 | 2.407 | 1 | 0.372 | 1.20 | 1.20 |
| As2–Se1 | 2.348 | 1 | 0.619 | 1.13 | 1.22 |
| As4–Se8 | 2.350 | 1 | 0.649 | 1.13 | 1.22 |
| As3–As5 | 2.477 | 1 | 0.534 | 1.24 | 1.24 |
| As3–As5 | 2.479 | 1 | 0.533 | 1.24 | 1.24 |
| Sb3–Se8 | 2.547 | 1 | 0.530 | 1.22 | 1.32 |
| Sb1–Se5 | 2.568 | 1 | 0.536 | 1.23 | 1.34 |
| Sb2–Se2 | 2.581 | 1 | 0.505 | 1.24 | 1.34 |
| Sb2–Se2 | 2.583 | 1 | 0.503 | 1.24 | 1.34 |
| Sb1–Se7 | 2.676 | 1 | 0.434 | 1.28 | 1.39 |
| Sb1–Se7 | 2.683 | 1 | 0.428 | 1.29 | 1.40 |
| Sb3–As1 | 2.619 | 1 | 0.486 | 1.31 | 1.31 |
| Sb4–As4 | 2.619 | 1 | 0.492 | 1.31 | 1.31 |
| Sb4–As4 | 2.622 | 1 | 0.490 | 1.31 | 1.31 |
| Sb3–As1 | 2.623 | 1 | 0.483 | 1.31 | 1.31 |
| Sb4–As1 | 2.644 | 1 | 0.459 | 1.32 | 1.32 |
| Sb2–As5 | 2.681 | 1 | 0.461 | 1.34 | 1.34 |
| Ta4–Se6 | 2.396 | 1 | 0.697 | 1.17 | 1.22 |
| Ta1–Se3 | 2.561 | 1 | 0.526 | 1.23 | 1.33 |
| Ta3–Se6 | 2.600 | 1 | 0.455 | 1.25 | 1.35 |
| Ta5–Se4 | 2.617 | 1 | 0.485 | 1.26 | 1.36 |
| Ta5–Se4 | 2.634 | 1 | 0.470 | 1.26 | 1.37 |
| Ta2–Se1 | 2.702 | 1 | 0.390 | 1.27 | 1.43 |
| Ta2–Se1 | 2.704 | 1 | 0.388 | 1.27 | 1.43 |
| Ta3–Se3 | 2.731 | 1 | 0.376 | 1.28 | 1.45 |
| Ta1–Se7 | 2.732 | 1 | 0.389 | 1.28 | 1.45 |
| Ta3–Se3 | 2.733 | 1 | 0.375 | 1.28 | 1.45 |
| Ta1–Se5 | 2.805 | 1 | 0.339 | 1.32 | 1.49 |
| Ta1–Se5 | 2.808 | 1 | 0.336 | 1.29 | 1.52 |
| Ta5–As2 | 2.671 | 1 | 0.376 | 1.31 | 1.36 |
| Ta4–As3 | 2.696 | 1 | 0.427 | 1.29 | 1.40 |
| Ta2–As2 | 2.822 | 1 | 0.319 | 1.35 | 1.47 |
| Ta2–As2 | 2.836 | 1 | 0.311 | 1.36 | 1.47 |
| Ta2–Ta3 | 2.632 | 1 | 0.527 | 1.32 | 1.32 |
| Ta1–Ta3 | 3.066 | 1 | 0.242 | 1.53 | 1.53 |
| Ta1–Ta3 | 3.067 | 1 | 0.241 | 1.53 | 1.53 |

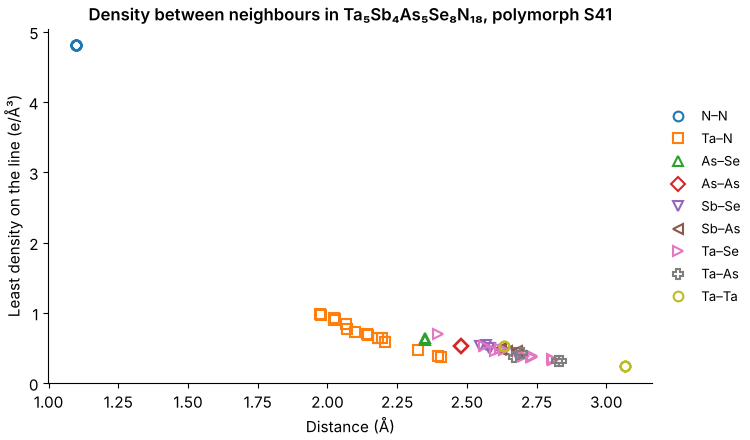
The least electron density on the straight line between each pair of neighbours, against their distance.

This is the density in e/Å³ along the densest contact of each pair of elements, against the share of the way from the first atom to the second.

| Share | N–N, 1.10 Å | Ta–N, 1.97 Å | As–Se, 2.35 Å | As–As, 2.48 Å | Sb–Se, 2.57 Å | Sb–As, 2.62 Å | Ta–Se, 2.40 Å | Ta–As, 2.70 Å | Ta–Ta, 2.63 Å |
| --- | --- | --- | --- | --- | --- | --- | --- | --- | --- |
| 0.15 | 23.8 | 97.2 | 29.3 | 24 | 25.6 | 24.6 | 42.7 | 25.5 | 28.2 |
| 0.20 | 9.46 | 28.2 | 8.34 | 6.41 | 11.3 | 10.5 | 12.9 | 8.73 | 9.41 |
| 0.25 | 6.05 | 11.7 | 2.72 | 2.13 | 4.16 | 3.77 | 5.83 | 3.86 | 4.3 |
| 0.30 | 5.25 | 6.11 | 1.27 | 1.08 | 1.68 | 1.54 | 2.87 | 1.75 | 2.08 |
| 0.35 | 5.03 | 3.38 | 0.855 | 0.763 | 0.886 | 0.831 | 1.51 | 0.872 | 1.12 |
| 0.40 | 4.92 | 1.96 | 0.71 | 0.633 | 0.621 | 0.587 | 0.941 | 0.541 | 0.722 |
| 0.45 | 4.84 | 1.28 | 0.659 | 0.56 | 0.546 | 0.512 | 0.737 | 0.437 | 0.566 |
| 0.50 | 4.82 | 1.02 | 0.654 | 0.534 | 0.54 | 0.492 | 0.698 | 0.433 | 0.527 |
| 0.55 | 4.84 | 0.999 | 0.704 | 0.555 | 0.584 | 0.516 | 0.753 | 0.484 | 0.569 |
| 0.60 | 4.92 | 1.16 | 0.811 | 0.624 | 0.679 | 0.588 | 0.873 | 0.583 | 0.731 |
| 0.65 | 5.03 | 1.47 | 0.99 | 0.75 | 0.836 | 0.704 | 1.06 | 0.725 | 1.14 |
| 0.70 | 5.25 | 1.94 | 1.36 | 1.07 | 1.1 | 0.953 | 1.39 | 0.967 | 2.13 |
| 0.75 | 6.05 | 2.58 | 2.56 | 2.12 | 1.81 | 1.7 | 2.42 | 1.6 | 4.38 |
| 0.80 | 9.45 | 3.33 | 7.58 | 6.41 | 4.83 | 4.84 | 6.88 | 4.22 | 9.51 |
| 0.85 | 23.7 | 4.44 | 28.6 | 24 | 19.7 | 19.1 | 26.4 | 16.9 | 28.2 |

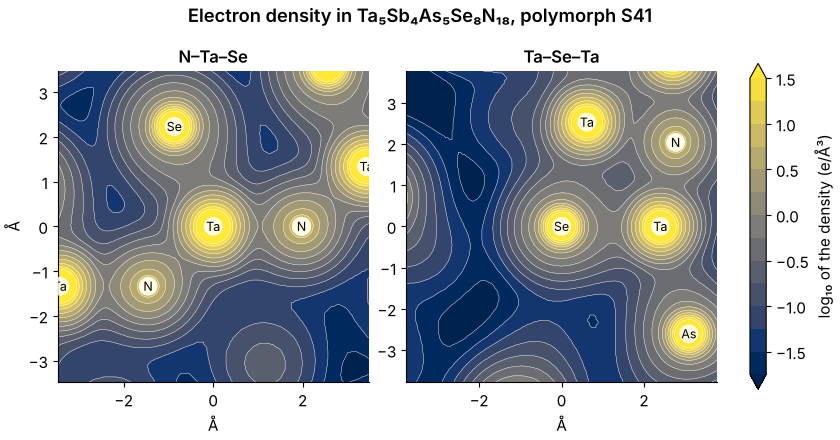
The density of all electrons in planes through N–Ta–Se and Ta–Se–Ta, with contours a quarter of a decade apart. Atoms within 0.35 Å of a plane are labelled.

The electron localisation function, ELF, is near 1 where electrons pair, 0.5 in a uniform gas, and near 0 between closed shells. It was found from the smooth valence orbitals on a grid of 24×80×120 points, so it is only qualitative near a nucleus, and means nothing inside the cores. These are its values along the same lines.

| Share | N–N | Ta–N | As–Se | As–As | Sb–Se | Sb–As | Ta–Se | Ta–As | Ta–Ta |
| --- | --- | --- | --- | --- | --- | --- | --- | --- | --- |
| 0.25 | 0.51 | 0.83 | 0.53 | 0.59 | 0.20 | 0.22 | 0.78 | 0.79 | 0.78 |
| 0.30 | 0.66 | 0.79 | 0.62 | 0.69 | 0.34 | 0.37 | 0.64 | 0.61 | 0.64 |
| 0.35 | 0.77 | 0.67 | 0.67 | 0.72 | 0.43 | 0.45 | 0.43 | 0.37 | 0.47 |
| 0.40 | 0.83 | 0.48 | 0.69 | 0.74 | 0.48 | 0.49 | 0.31 | 0.28 | 0.41 |
| 0.45 | 0.86 | 0.31 | 0.71 | 0.75 | 0.58 | 0.60 | 0.37 | 0.41 | 0.46 |
| 0.50 | 0.87 | 0.29 | 0.75 | 0.76 | 0.71 | 0.72 | 0.54 | 0.65 | 0.49 |
| 0.55 | 0.86 | 0.44 | 0.78 | 0.74 | 0.79 | 0.76 | 0.71 | 0.81 | 0.46 |
| 0.60 | 0.83 | 0.65 | 0.80 | 0.72 | 0.82 | 0.76 | 0.79 | 0.85 | 0.42 |
| 0.65 | 0.77 | 0.80 | 0.79 | 0.71 | 0.82 | 0.76 | 0.81 | 0.85 | 0.49 |
| 0.70 | 0.66 | 0.84 | 0.76 | 0.68 | 0.80 | 0.74 | 0.79 | 0.84 | 0.66 |
| 0.75 | 0.51 | 0.81 | 0.70 | 0.59 | 0.74 | 0.66 | 0.73 | 0.78 | 0.80 |

| Pair | Mean ELF where the density is least |
| --- | --- |
| N–N | 0.87 |
| Ta–N | 0.32 |
| As–Se | 0.69 |
| As–As | 0.76 |
| Sb–Se | 0.61 |
| Sb–As | 0.71 |
| Ta–Se | 0.43 |
| Ta–As | 0.42 |
| Ta–Ta | 0.31 |

Its maxima above 0.6 that lie over 0.45 Å from every nucleus mark bonding pairs, lone pairs, or the closed outer shell of an anion or a cation. One this close to a heavy atom can lie inside its core. In a void with almost no density the function is unreliable. Those over 0.5 Å beyond the nearest atom's covalent radius aren't listed. This is the highest beside each site.

| Nearest site | ELF | Fractional position | Distance (Å) | Next nearest | Its distance (Å) |
| --- | --- | --- | --- | --- | --- |
| N12 | 0.97 | 0.833 0.250 0.408 | 0.72 | N13 | 1.82 |
| N15 | 0.97 | 0.458 0.938 0.300 | 0.73 | N5 | 1.83 |
| N13 | 0.97 | 0.250 0.100 0.367 | 0.69 | N12 | 1.79 |
| N14 | 0.97 | 0.750 0.012 0.467 | 0.71 | N11 | 1.80 |
| N1 | 0.97 | 0.000 0.188 0.175 | 0.69 | N6 | 1.79 |
| N17 | 0.97 | 0.167 0.138 0.525 | 0.75 | N2 | 1.84 |
| N3 | 0.97 | 0.542 0.338 0.542 | 0.67 | N16 | 1.77 |
| N16 | 0.97 | 0.125 0.412 0.450 | 0.70 | N3 | 1.79 |
| N6 | 0.97 | 0.708 0.075 0.267 | 0.70 | N1 | 1.79 |
| N10 | 0.97 | 0.792 0.688 0.408 | 0.71 | N8 | 1.81 |
| N2 | 0.97 | 0.833 0.150 0.642 | 0.71 | N17 | 1.81 |
| N5 | 0.97 | 0.125 0.825 0.392 | 0.73 | N15 | 1.82 |
| N11 | 0.97 | 0.500 0.850 0.517 | 0.70 | N14 | 1.79 |
| N8 | 0.97 | 0.667 0.588 0.525 | 0.75 | N10 | 1.84 |
| Se8 | 0.94 | 0.750 0.350 0.275 | 0.90 | As4 | 2.69 |
| Se1 | 0.94 | 0.208 0.500 0.608 | 0.88 | As2 | 2.75 |
| Se2 | 0.94 | 0.333 0.988 0.133 | 0.87 | N1 | 2.87 |
| Se3 | 0.94 | 0.125 0.438 0.983 | 0.91 | Ta1 | 3.21 |
| Se5 | 0.94 | 0.750 0.250 0.933 | 0.87 | As5 | 2.74 |
| Se7 | 0.93 | 0.333 0.262 0.692 | 0.81 | N2 | 2.96 |
| Se4 | 0.93 | 0.458 0.975 0.650 | 0.88 | N2 | 2.84 |
| Se6 | 0.92 | 0.458 0.675 0.000 | 0.83 | Ta3 | 3.04 |
| As4 | 0.91 | 0.417 0.525 0.375 | 1.30 | N16 | 2.55 |
| As5 | 0.91 | 0.792 0.125 0.025 | 1.29 | Se5 | 3.11 |
| Sb3 | 0.90 | 0.583 0.338 0.083 | 1.62 | N1 | 3.25 |
| As2 | 0.89 | 0.125 0.738 0.567 | 1.31 | N11 | 2.83 |
| N9 | 0.88 | 0.833 0.438 0.792 | 0.61 | Ta1 | 1.47 |
| Sb4 | 0.87 | 0.875 0.762 0.258 | 1.53 | N15 | 2.82 |
| Ta4 | 0.86 | 0.375 0.812 0.867 | 0.49 | N18 | 1.70 |
| Ta2 | 0.86 | 0.750 0.588 0.733 | 0.48 | N9 | 1.87 |
| Ta1 | 0.86 | 0.083 0.412 0.833 | 0.46 | N9 | 1.78 |
| As1 | 0.86 | 0.000 0.625 0.067 | 1.20 | Se6 | 2.82 |
| Ta5 | 0.86 | 0.125 0.825 0.742 | 0.46 | N18 | 1.99 |
| As3 | 0.86 | 0.417 0.938 0.900 | 1.09 | Ta4 | 1.64 |
| Ta3 | 0.86 | 0.708 0.612 0.858 | 0.52 | N7 | 1.78 |
| N18 | 0.86 | 0.125 0.888 0.842 | 0.67 | Ta4 | 1.47 |
| N7 | 0.85 | 0.208 0.612 0.825 | 0.64 | Ta3 | 1.63 |
| N4 | 0.85 | 0.708 0.750 0.783 | 0.64 | Ta5 | 1.57 |
| Sb1 | 0.79 | 0.917 0.062 0.767 | 1.38 | N18 | 2.67 |
| Sb2 | 0.73 | 0.958 0.762 0.042 | 1.35 | Se6 | 2.57 |

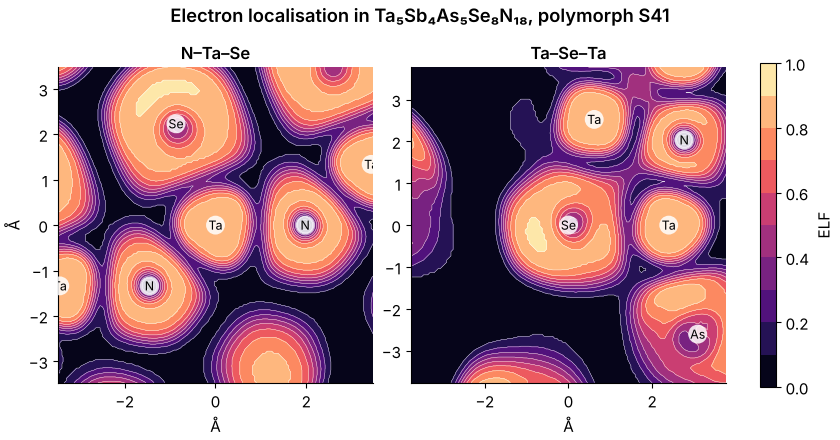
The electron localisation function of the valence electrons in planes through N–Ta–Se and Ta–Se–Ta. Atoms within 0.35 Å of a plane are labelled, and values inside their cores mean nothing. Any specks or ragged edges where the density is low are numerical noise.

VASP averages an electron's electrostatic energy in the smooth density over a small sphere round each nucleus. Between atoms of one element, a lower energy tends to bind the core electrons more tightly. It isn't a core level, which also feels exchange and correlation, and the true shape of the atom's own shells inside its sphere. So calculated core levels can split by more or less. These are VASP's values in eV, with the atoms in order of atomic number.

```
 average (electrostatic) potential at core
       1-126.5594       2-126.6651       3-126.6611       4-125.2731       5-126.5757
       6-126.5370       7-124.4676       8-126.7957       9-124.2496      10-126.7997
      11-126.6872      12-126.4486      13-126.4356      14-126.6701      15-126.5789
      16-126.6578      17-126.6338      18-124.4401      19 -38.9090      20 -39.5535
      21 -39.2789      22 -39.1800      23 -39.4735      24 -60.9734      25 -60.1918
      26 -60.2545      27 -59.6710      28 -60.0857      29 -60.2715      30 -60.5515
      31 -59.9703      32 -90.8225      33 -90.3153      34 -89.8679      35 -89.5967
      36 -99.2069      37 -99.0023      38 -98.9260      39 -99.0651      40 -99.7288
```

| Site | Energy at the core (eV) | Below the element's mean (eV) | Madelung potential of the Bader charges (V) | Of the nominal charges (V) |
| --- | --- | --- | --- | --- |
| Ta1 | -99.207 | +0.02 | -16.31 | +39.80 |
| Ta2 | -99.002 | -0.18 | -12.01 | +13.25 |
| Ta3 | -98.926 | -0.26 | -11.82 | +78.33 |
| Ta4 | -99.065 | -0.12 | -14.31 | +101.57 |
| Ta5 | -99.729 | +0.54 | -12.99 | +27.94 |
| Sb1 | -90.823 | +0.67 | -5.28 | +50.25 |
| Sb2 | -90.315 | +0.16 | -4.69 | +107.42 |
| Sb3 | -89.868 | -0.28 | -5.77 | +66.91 |
| Sb4 | -89.597 | -0.55 | -3.89 | +19.71 |
| As1 | -38.909 | -0.37 | +3.03 | +108.61 |
| As2 | -39.553 | +0.27 | +6.72 | -54.97 |
| As3 | -39.279 | 0.00 | +6.39 | +144.89 |
| As4 | -39.180 | -0.10 | -1.96 | -50.47 |
| As5 | -39.474 | +0.19 | +0.38 | +133.42 |
| Se1 | -60.973 | +0.73 | +5.43 | -12.39 |
| Se2 | -60.192 | -0.05 | +3.68 | +75.39 |
| Se3 | -60.255 | +0.01 | +10.09 | +146.00 |
| Se4 | -59.671 | -0.58 | +9.61 | +9.23 |
| Se5 | -60.086 | -0.16 | +8.33 | +136.96 |
| Se6 | -60.272 | +0.03 | +11.74 | +178.33 |
| Se7 | -60.551 | +0.31 | +6.60 | +27.86 |
| Se8 | -59.970 | -0.28 | -0.13 | -6.00 |
| N1 | -126.559 | +0.39 | -2.74 | -44.95 |
| N2 | -126.665 | +0.49 | -2.37 | -127.92 |
| N3 | -126.661 | +0.49 | -3.40 | -168.83 |
| N4 | -125.273 | -0.90 | +28.71 | +146.77 |
| N5 | -126.576 | +0.40 | -1.94 | -150.21 |
| N6 | -126.537 | +0.36 | -3.65 | -91.75 |
| N7 | -124.468 | -1.71 | +24.94 | +140.53 |
| N8 | -126.796 | +0.62 | -2.17 | -132.75 |
| N9 | -124.250 | -1.92 | +23.52 | +112.39 |
| N10 | -126.800 | +0.63 | -2.93 | -133.05 |
| N11 | -126.687 | +0.51 | -2.17 | -167.10 |
| N12 | -126.449 | +0.27 | -3.63 | -190.28 |
| N13 | -126.436 | +0.26 | -4.05 | -194.02 |
| N14 | -126.670 | +0.50 | -2.81 | -193.21 |
| N15 | -126.579 | +0.40 | -3.16 | -135.80 |
| N16 | -126.658 | +0.48 | -3.89 | -165.90 |
| N17 | -126.634 | +0.46 | -3.29 | -172.85 |
| N18 | -124.440 | -1.73 | +25.17 | +174.62 |

The Madelung potentials are Ewald sums over point charges at the other nuclei. A higher one binds electrons more tightly, but it leaves out the atom's own charge and the shapes of its neighbours, so it need not follow small shifts. Their energy, E = ½ Σ qV, is -4.46 eV per atom with the Bader charges and 91.32 with the nominal ones.

## Optical properties of Ta5Sb4As5Se8N18 in polymorph S41

It is one ordered structure, in space group P1.

#### Set-up

The cell has 40 atoms, and these vectors in Å, which fix the axes x, y and z and all fractional coordinates: a₁ = (3.6822, 0.0024, -0.0018); a₂ = (1.7574, 12.8976, -0.0041); a₃ = (1.1595, 2.2493, 19.5407). The ground state is that of r²SCAN+rVV10 in VASP, at 600 eV on a 6×2×2 mesh, with 338 valence electrons.

```
       N       E                     dE             d eps       ncg     rms          rms(c)
DAV:   1    -0.715799720353E+03   -0.71580E+03   -0.14907E+01 11984   0.210E+01    0.672E+01
DAV:   2    -0.715666414880E+03    0.13331E+00   -0.10190E+01 12376   0.142E+01    0.492E+01
DAV:   3    -0.717278552581E+03   -0.16121E+01   -0.45692E+00 12128   0.153E+01    0.107E+01
DAV:   4    -0.715295047494E+03    0.19835E+01   -0.53284E+00 12264   0.117E+01    0.214E+00
DAV:   5    -0.715372088157E+03   -0.77041E-01   -0.10186E+00 12352   0.562E+00    0.308E+00
DAV:   6    -0.715335600622E+03    0.36488E-01   -0.20315E-01 12712   0.213E+00    0.297E+00
DAV:   7    -0.715306751273E+03    0.28849E-01   -0.34548E-02 12696   0.962E-01    0.190E+00
DAV:   8    -0.715220754770E+03    0.85997E-01   -0.96498E-02 12032   0.317E+00    0.674E-01
DAV:   9    -0.715224998214E+03   -0.42434E-02   -0.13958E-01 12592   0.113E+00    0.370E-01
DAV:  10    -0.715224684086E+03    0.31413E-03   -0.16783E-02 12264   0.522E-01    0.383E-01
DAV:  11    -0.715224374991E+03    0.30910E-03   -0.34317E-03 11408   0.264E-01    0.376E-01
DAV:  12    -0.715224256410E+03    0.11858E-03   -0.56471E-03 10912   0.362E-01    0.390E-01
DAV:  13    -0.715223567518E+03    0.68889E-03   -0.30355E-03 11864   0.278E-01    0.267E-01
DAV:  14    -0.715223284895E+03    0.28262E-03   -0.91129E-04 10640   0.130E-01    0.213E-01
DAV:  15    -0.715223164581E+03    0.12031E-03   -0.27512E-04  9544   0.797E-02    0.143E-01
DAV:  16    -0.715223135697E+03    0.28884E-04   -0.32048E-04  9600   0.891E-02    0.229E-02
DAV:  17    -0.715223206432E+03   -0.70735E-04   -0.35923E-04  9936   0.689E-02    0.821E-02
DAV:  18    -0.715223160232E+03    0.46200E-04   -0.50788E-05  7184   0.530E-02    0.575E-02
DAV:  19    -0.715223144591E+03    0.15640E-04   -0.13392E-05  5536   0.410E-02    0.289E-02
DAV:  20    -0.715223143918E+03    0.67344E-06   -0.14146E-04  8424   0.542E-02    0.298E-02
DAV:  21    -0.715223141405E+03    0.25131E-05   -0.36385E-05  6816   0.379E-02
   1 F= -.71522314E+03 E0= -.71522295E+03  d E =-.390851E-03
```

Its density was then held while many empty bands were found on other meshes. ε₂ is the sum of the squared dipoles of all the vertical transitions at each energy, broadened by Gaussians of 0.1 eV, since tetrahedra need too much memory in so large a cell. This treats electrons and holes as independent, so it has no excitons, no local fields and no transitions that need a phonon. These are the optical run's main settings.

```
ENCUT = 600
NBANDS = 430
ISMEAR = 0
SIGMA = 0.1
METAGGA = R2SCAN
LUSE_VDW = True
BPARAM = 11.95
CPARAM = 0.0093
ICHARG = 11
LOPTICS = True
OMEGAMAX = 120
NEDOS = 12001
CSHIFT = 1e-06
```

#### Convergence

Both meshes are moved off Γ by half a step, along each axis that has more than one point. A point that lies right on a light band's edge gives that edge too much weight. Here the edge isn't at Γ, so the mesh whose least direct gap is nearer the true one may overshoot, and the other fall short.

On the 6×1×1 mesh VASP's real part begins with the static tensor:

```
  frequency dependent      REAL DIELECTRIC FUNCTION (independent particle, no local field effects) density-density
     E(ev)        X           Y           Z
    0.000000    9.150205    8.555046    8.099552
```

On the 8×2×2 mesh VASP's real part begins with the static tensor:

```
  frequency dependent      REAL DIELECTRIC FUNCTION (independent particle, no local field effects) density-density
     E(ev)        X           Y           Z
    0.000000    9.170478    8.129453    8.089621
```

| Mesh | Distinct points | Bands | Complete to (eV) | Least direct gap (eV) | ε₁(0) along x | Along y | Along z | Mean |
| --- | --- | --- | --- | --- | --- | --- | --- | --- |
| 6×1×1 | 3 | 432 | 22.25 | 0.535 | 9.097 | 8.546 | 8.094 | 8.579 |
| 8×2×2 | 16 | 432 | 22.08 | 0.397 | 9.135 | 8.101 | 8.082 | 8.439 |

A run is complete up to its top band's lowest level, measured from the valence top. VASP rounds the number of bands up to suit its processors, so two meshes can have unlike numbers. The finer mesh is the one used from here on. As a check, the static limit was also summed directly from the dipoles at the mesh's points, as ε = 1 + (8π e²/V) Σ w r²/ΔE, where r² is the squared dipole as a mean over x, y and z, with e² = 14.400 eV Å, V = 927.98 Å³ and w each point's weight with its spins. That gives 8.439, against 8.463 from VASP. Up to 20 eV, where both runs are complete, this sum is 8.488 on the coarser mesh and 8.350 on the finer. The table shows how this sum and the oscillator strengths build up with the transitions' energy.

| Up to (eV) | ε₁(0) so far | Electrons' worth of strength |
| --- | --- | --- |
| 1 | 1.094 | 0.03 |
| 2 | 2.068 | 1.70 |
| 3 | 3.580 | 8.13 |
| 4 | 4.820 | 18.25 |
| 5 | 5.869 | 32.48 |
| 6 | 6.632 | 47.89 |
| 7 | 7.095 | 60.89 |
| 8 | 7.408 | 72.70 |
| 10 | 7.809 | 94.56 |
| 12 | 8.077 | 115.51 |
| 14 | 8.213 | 130.67 |
| 16 | 8.277 | 140.18 |
| 18 | 8.320 | 148.47 |
| 20 | 8.350 | 155.73 |
| 22 | 8.371 | 162.10 |
| 24 | 8.387 | 167.62 |
| 26 | 8.398 | 172.07 |
| 28 | 8.405 | 175.68 |
| 30 | 8.408 | 177.22 |
| all | 8.439 | 214.25 |

A complete set of bands would give about the cell's 338 electrons, so 124 are missing, all in transitions above 22.08 eV. One electron's strength at the energy ΔE adds (4π e² ħ²/mV)/ΔE² = 1.49 eV²/ΔE² to the static permittivity. So the permittivity here is too low, by at most 124 × 1.49/22.08² = 0.38, and by less as far as those transitions lie higher.

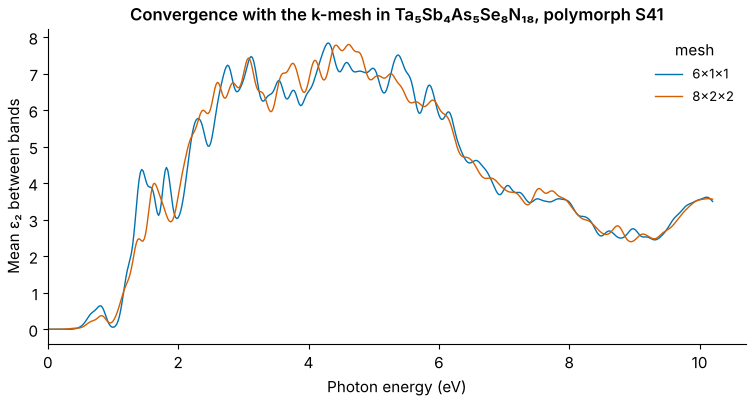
The mean ε₂ of transitions between bands on each k-mesh, as calculated, with no shift and no further smoothing.

#### The gap

The band edges were sought on the finer mesh and in a further run at the held density, at Γ and at the band edges' own points. These are VASP's levels in eV round the gap, where the edges and the least direct gap lie.

```
 k-point     2 :       0.0000    0.5000    0.0000
  band No.  band energies     occupation
    168       2.1761      2.00000
    169       2.6831      2.00000
    170       2.8953      0.00000
    171       2.9420      0.00000
 k-point     3 :       0.5000    0.5000    0.0000
  band No.  band energies     occupation
    168       1.3751      2.00000
    169       1.4653      2.00000
    170       2.7786      0.00000
    171       3.1263      0.00000
```

So r²SCAN+rVV10 has the valence top at (0, 0.5, 0) and the conduction bottom at (0.5, 0.5, 0), and its gap is 2.7786 − 2.6831 = 0.095 eV. The least direct gap is 0.212 eV, at (0, 0.5, 0).

A semilocal functional tends to make gaps too narrow, so the levels were calculated again in the hybrid HSE06. A gap needs fewer k-points than a spectrum does. It was run at 500 eV on a 5×2×1 mesh, with the band edges' own points added at no weight where the mesh lacks them. r²SCAN was run first with the same settings and no rVV10, to give the starting orbitals and a gap to compare with.

```
 k-point     4 :       0.0000    0.5000    0.0000
  band No.  band energies     occupation
    168       2.1978      2.00000
    169       2.7204      1.99061
    170       2.9124      0.00000
    171       2.9543      0.00000
 k-point     7 :       0.5000    0.5000    0.0000
  band No.  band energies     occupation
    168       1.4057      2.00000
    169       1.4814      2.00000
    170       2.7942      0.37724
    171       3.1498      0.00000
```

Filled bands are counted from the number of electrons, so the lower half of each point's levels is filled. VASP prints other occupations for some, since it smears them, and points of no weight don't set its Fermi level.

Its gap is 2.7942 − 2.7204 = 0.074 eV, and its least direct gap among these few points 0.192 eV. The hybrid then took these settings and cycles.

```
ENCUT = 500
NBANDS = 208
GGA = PE
LHFCALC = True
HFSCREEN = 0.20787
PRECFOCK = Fast
```

```
       N       E                     dE             d eps       ncg     rms          rms(c)
DAV:   1    -0.360233584283E+03   -0.36023E+03   -0.14990E+01  4560   0.220E+01    0.199E+02
DAV:   2    -0.360370320810E+03   -0.13674E+00   -0.11994E+00  5376   0.675E+00    0.222E+02
DAV:   3    -0.360347000988E+03    0.23320E-01   -0.10583E-01  5312   0.127E+00    0.196E+02
DAV:   4    -0.360338346521E+03    0.86545E-02   -0.60681E-02  4768   0.670E-01    0.171E+02
DAV:   5    -0.360336469483E+03    0.18770E-02   -0.13603E-02  4864   0.361E-01    0.137E+02
DAV:   6    -0.360336553101E+03   -0.83617E-04   -0.84667E-03  3728   0.251E-01    0.112E+02
DAV:   7    -0.360337090717E+03   -0.53762E-03   -0.24584E-03  2560   0.234E-01    0.869E+01
DAV:   8    -0.360337589927E+03   -0.49921E-03   -0.17608E-03  2480   0.373E-01    0.683E+01
DAV:   9    -0.360338050576E+03   -0.46065E-03   -0.18354E-03  2608   0.310E-01    0.549E+01
DAV:  10    -0.360338459435E+03   -0.40886E-03   -0.15290E-03  2512   0.442E-01    0.440E+01
DAV:  11    -0.360338825899E+03   -0.36646E-03   -0.17015E-03  2576   0.323E-01
   1 F= -.36033883E+03 E0= -.36033883E+03  d E =-.321968E-12
```

These are its levels at every point that was run.

```
 k-point     1 :       0.0000    0.0000    0.0000
  band No.  band energies     occupation
    168       2.1078      2.00000
    169       2.4849      2.00000
    170       3.1204      0.00000
    171       3.1331      0.00000
 k-point     2 :       0.2000    0.0000    0.0000
  band No.  band energies     occupation
    168       1.5206      2.00000
    169       1.8338      2.00000
    170       3.2920      0.00000
    171       3.3657      0.00000
 k-point     3 :       0.4000    0.0000    0.0000
  band No.  band energies     occupation
    168       1.2241      2.00000
    169       1.2757      2.00000
    170       3.0285      0.00000
    171       3.4823      0.00000
 k-point     4 :       0.0000    0.5000    0.0000
  band No.  band energies     occupation
    168       2.0587      2.00000
    169       2.4852      2.00000
    170       3.1226      0.00000
    171       3.1351      0.00000
 k-point     5 :       0.2000    0.5000    0.0000
  band No.  band energies     occupation
    168       1.5128      2.00000
    169       1.7998      2.00000
    170       3.2921      0.00000
    171       3.3672      0.00000
 k-point     6 :       0.4000    0.5000    0.0000
  band No.  band energies     occupation
    168       1.2198      2.00000
    169       1.2830      2.00000
    170       3.0252      0.00000
    171       3.4825      0.00000
 k-point     7 :       0.5000    0.5000    0.0000
  band No.  band energies     occupation
    168       1.1807      2.00000
    169       1.2534      2.00000
    170       2.9819      0.00000
    171       3.3775      0.00000
```

The valence top lies at (0, 0.5, 0) and the conduction bottom at (0.5, 0.5, 0), so the gap is 2.9819 − 2.4852 = 0.497 eV. Among these points the least direct gap is 0.635 eV, at Γ. At the same settings the hybrid thus changes the gap by +0.423 eV. Those settings, with no rVV10, a lower cutoff and fewer points, take the gap from r²SCAN+rVV10's 0.095 to 0.074 eV, which no error bar here covers. Against the gap of the spectrum's own bands, HSE06's lies 0.4967 − 0.0955 = 0.4012 eV higher. Moving all their empty levels up by that puts their least direct gap at 0.212 + 0.401 = 0.61 eV.

For an error bar both were run again on a 4×1×1 mesh. First r²SCAN, then HSE06:

```
 k-point     4 :       0.0000    0.5000    0.0000
  band No.  band energies     occupation
    168       2.2102      2.00000
    169       2.7046      1.97183
    170       2.9174      0.00000
    171       2.9562      0.00000
 k-point     5 :       0.5000    0.5000    0.0000
  band No.  band energies     occupation
    168       1.4025      2.00000
    169       1.4839      2.00000
    170       2.7937      0.04517
    171       3.1533      0.00000
```

```
 k-point     4 :       0.0000    0.5000    0.0000
  band No.  band energies     occupation
    168       2.0700      2.00000
    169       2.4731      2.00000
    170       3.1250      0.00000
    171       3.1367      0.00000
 k-point     5 :       0.5000    0.5000    0.0000
  band No.  band energies     occupation
    168       1.1831      2.00000
    169       1.2538      2.00000
    170       2.9796      0.00000
    171       3.3816      0.00000
```

Here the gaps are 2.7937 − 2.7046 = 0.089 eV and 2.9796 − 2.4731 = 0.506 eV, so the hybrid's change is +0.417 eV. HSE06's gaps on the two meshes differ by |0.4967 − 0.5065| = 0.0098 eV.

Heavy atoms' orbitals make up part of the band edges, so r²SCAN was also run with spinors and spin–orbit coupling, self-consistently on a 3×1×1 mesh with the band edges' own points added. These are the edges without the coupling, and then with it, where each level holds one electron.

```
 k-point     3 :       0.0000    0.5000    0.0000
  band No.  band energies     occupation
    168       2.2073      2.00000
    169       2.7412      1.99993
    170       2.9245      0.00000
    171       2.9468      0.00000
 k-point     4 :       0.5000    0.5000    0.0000
  band No.  band energies     occupation
    168       1.4220      2.00000
    169       1.4843      2.00000
    170       2.7986      1.79866
    171       3.1365      0.00000
```

```
 k-point     4 :       0.0000    0.5000    0.0000
  band No.  band energies     occupation
    335       2.2142      1.00000
    336       2.2142      1.00000
    337       2.7339      0.99988
    338       2.7340      0.99988
    339       2.8872      0.00018
    340       2.8873      0.00018
    341       2.9792      0.00000
    342       2.9795      0.00000
 k-point     5 :       0.5000    0.5000    0.0000
  band No.  band energies     occupation
    335       1.4353      1.00000
    336       1.4353      1.00000
    337       1.4979      1.00000
    338       1.4980      1.00000
    339       2.7954      0.77771
    340       2.7956      0.77561
    341       3.1283      0.00000
    342       3.1287      0.00000
```

The gap goes from 2.7986 − 2.7412 = 0.057 eV to 2.7954 − 2.7340 = 0.061 eV, a change of +0.004 eV. Added to HSE06's gap, that gives 0.50 eV. The spectrum below leaves the coupling out.

#### Which transitions are allowed

A transition's oscillator strength along an axis is f = ΔE |r|² / (ħ²/2m), with r the dipole between its two states, read from VASP's file WAVEDER. It is added up over degenerate levels, for one spin. ħ²/2m is 3.810 eV Å². Here and below, physical constants are CODATA's. V1 is the highest filled band and C1 the lowest empty one. Here a transition counts as allowed if f reaches 0.05 along some axis, as forbidden if it stays under 0.001, and as weak in between. These are the lowest at the points of the further run, among those from at most the 11 highest filled bands to at most the 7 lowest empty ones, with r²SCAN+rVV10's own energies.

At (0.062, -0.25, 0.25):

| ΔE (eV) | From | To | r² along x, y, z (Å²) | f along x | f along y | f along z | Kind |
| --- | --- | --- | --- | --- | --- | --- | --- |
| 0.397 | V1 (Se p 67%, Sb p 17% and As p 11%) | C1 (Ta d 68% and As p 12%) | 0.0123, 0.0064, 0.0253 | 0.0013 | 0.0007 | 0.0026 | weak |
| 0.555 | V1 (Se p 67%, Sb p 17% and As p 11%) | C2 (Ta d 71% and Se p 15%) | 0.0169, 0.0111, 0.0302 | 0.0025 | 0.0016 | 0.0044 | weak |
| 0.677 | V2 (As p 32%, Se p 31% and Sb p 16%) | C1 (Ta d 68% and As p 12%) | 0.1431, 0.1341, 0.0361 | 0.0254 | 0.0238 | 0.0064 | weak |
| 0.836 | V2 (As p 32%, Se p 31% and Sb p 16%) | C2 (Ta d 71% and Se p 15%) | 0.4773, 0.0908, 0.0059 | 0.1047 | 0.0199 | 0.0013 | allowed |
| 0.914 | V1 (Se p 67%, Sb p 17% and As p 11%) | C3 (Ta d 54% and Se p 20%) | 0.0065, 0.0085, 0.0108 | 0.0016 | 0.0021 | 0.0026 | weak |
| 1.017 | V1 (Se p 67%, Sb p 17% and As p 11%) | C4 (Ta d 62% and Se p 14%) | 0.0002, 0.0052, 0.0031 | 0.0001 | 0.0014 | 0.0008 | weak |
| 1.195 | V2 (As p 32%, Se p 31% and Sb p 16%) | C3 (Ta d 54% and Se p 20%) | 0.7271, 0.1220, 0.0158 | 0.2281 | 0.0383 | 0.0050 | allowed |
| 1.233 | V3 (Ta d 36%, Se p 21%, As p 17% and N p 15%) | C1 (Ta d 68% and As p 12%) | 0.3792, 0.2579, 0.0087 | 0.1227 | 0.0835 | 0.0028 | allowed |
| 1.298 | V2 (As p 32%, Se p 31% and Sb p 16%) | C4 (Ta d 62% and Se p 14%) | 0.0486, 0.1383, 0.0791 | 0.0166 | 0.0471 | 0.0270 | weak |
| 1.333 | V1 (Se p 67%, Sb p 17% and As p 11%) | C5 (Ta d 38%, As p 14%, Se p 12% and Sb p 11%) | 0.0049, 0.0238, 0.0228 | 0.0017 | 0.0083 | 0.0080 | weak |
| 1.353 | V4 (As p 48%, Sb p 25% and Se p 12%) | C1 (Ta d 68% and As p 12%) | 0.1369, 0.0176, 0.2430 | 0.0486 | 0.0062 | 0.0863 | allowed |
| 1.381 | V5 (As p 51% and Sb p 31%) | C1 (Ta d 68% and As p 12%) | 0.0225, 0.0007, 0.0624 | 0.0082 | 0.0003 | 0.0226 | weak |

At (0, 0.5, 0):

| ΔE (eV) | From | To | r² along x, y, z (Å²) | f along x | f along y | f along z | Kind |
| --- | --- | --- | --- | --- | --- | --- | --- |
| 0.212 | V1 (Se p 63%, Sb p 18% and As p 14%) | C1 (Ta d 79%) | 0.0358, 0.0061, 0.0141 | 0.0020 | 0.0003 | 0.0008 | weak |
| 0.259 | V1 (Se p 63%, Sb p 18% and As p 14%) | C2 (Ta d 62%, Se p 16% and As p 13%) | 0.0226, 0.0008, 0.0001 | 0.0015 | 0.0001 | 0.0000 | weak |
| 0.719 | V2 (Se p 31%, As p 29% and Sb p 17%) | C1 (Ta d 79%) | 0.0078, 0.2411, 0.0277 | 0.0015 | 0.0455 | 0.0052 | weak |
| 0.739 | V1 (Se p 63%, Sb p 18% and As p 14%) | C3 (Ta d 54% and Se p 24%) | 0.0061, 0.0001, 0.0030 | 0.0012 | 0.0000 | 0.0006 | weak |
| 0.766 | V2 (Se p 31%, As p 29% and Sb p 17%) | C2 (Ta d 62%, Se p 16% and As p 13%) | 1.1553, 0.0002, 0.0008 | 0.2323 | 0.0000 | 0.0002 | allowed |
| 0.829 | V1 (Se p 63%, Sb p 18% and As p 14%) | C4 (Ta d 65% and Se p 14%) | 0.0115, 0.0003, 0.0005 | 0.0025 | 0.0001 | 0.0001 | weak |
| 0.938 | V1 (Se p 63%, Sb p 18% and As p 14%) | C5 (Ta d 25%, As p 19%, Sb p 14% and As s 11%) | 0.4351, 0.0000, 0.0002 | 0.1072 | 0.0000 | 0.0001 | allowed |
| 1.097 | V3 (As p 62% and Sb p 28%) | C1 (Ta d 79%) | 0.0979, 0.0003, 0.0006 | 0.0282 | 0.0001 | 0.0002 | weak |
| 1.143 | V3 (As p 62% and Sb p 28%) | C2 (Ta d 62%, Se p 16% and As p 13%) | 0.0032, 0.0034, 0.0096 | 0.0009 | 0.0010 | 0.0029 | weak |
| 1.246 | V2 (Se p 31%, As p 29% and Sb p 17%) | C3 (Ta d 54% and Se p 24%) | 1.7071, 0.0001, 0.0000 | 0.5583 | 0.0000 | 0.0000 | allowed |
| 1.269 | V1 (Se p 63%, Sb p 18% and As p 14%) | C6 (Ta d 54% and N p 10%) | 0.2412, 0.0012, 0.0001 | 0.0804 | 0.0004 | 0.0000 | allowed |
| 1.283 | V4 (Ta d 32%, As p 25%, Se p 16% and N p 15%) | C1 (Ta d 79%) | 0.0007, 0.4757, 0.1776 | 0.0003 | 0.1601 | 0.0598 | allowed |

At (0.5, 0.5, 0):

| ΔE (eV) | From | To | r² along x, y, z (Å²) | f along x | f along y | f along z | Kind |
| --- | --- | --- | --- | --- | --- | --- | --- |
| 1.313 | V1 (Ta d 49% and Se p 33%) | C1 (Ta d 56%, As p 15% and Se p 13%) | 1.1417, 0.0190, 0.0001 | 0.3935 | 0.0065 | 0.0000 | allowed |
| 1.403 | V2 (As p 37%, Sb p 26% and Se p 20%) | C1 (Ta d 56%, As p 15% and Se p 13%) | 0.0186, 0.0292, 0.0020 | 0.0069 | 0.0107 | 0.0007 | weak |
| 1.589 | V3 (As p 35%, Sb p 32% and Se p 20%) | C1 (Ta d 56%, As p 15% and Se p 13%) | 0.0523, 0.0046, 0.0113 | 0.0218 | 0.0019 | 0.0047 | weak |
| 1.661 | V1 (Ta d 49% and Se p 33%) | C2 (Ta d 66% and Se p 15%) | 0.7109, 0.0065, 0.0001 | 0.3100 | 0.0028 | 0.0000 | allowed |
| 1.751 | V2 (As p 37%, Sb p 26% and Se p 20%) | C2 (Ta d 66% and Se p 15%) | 0.1266, 0.0352, 0.0330 | 0.0582 | 0.0162 | 0.0152 | allowed |
| 1.862 | V1 (Ta d 49% and Se p 33%) | C3 (Ta d 53% and Se p 16%) | 0.0242, 0.5554, 0.0116 | 0.0118 | 0.2715 | 0.0057 | allowed |
| 1.886 | V4 (Se p 27%, As p 24%, Sb p 18% and Ta d 14%) | C1 (Ta d 56%, As p 15% and Se p 13%) | 0.0323, 0.0497, 0.0038 | 0.0160 | 0.0246 | 0.0019 | weak |
| 1.937 | V3 (As p 35%, Sb p 32% and Se p 20%) | C2 (Ta d 66% and Se p 15%) | 0.0737, 0.0004, 0.0182 | 0.0374 | 0.0002 | 0.0092 | weak |
| 1.952 | V2 (As p 37%, Sb p 26% and Se p 20%) | C3 (Ta d 53% and Se p 16%) | 0.0012, 0.2076, 0.0911 | 0.0006 | 0.1064 | 0.0467 | allowed |
| 1.979 | V5 (Se p 56%, As p 18% and Ta d 13%) | C1 (Ta d 56%, As p 15% and Se p 13%) | 0.1773, 0.1464, 0.0827 | 0.0921 | 0.0761 | 0.0430 | allowed |
| 2.093 | V6 (Se p 43%, Ta d 23% and As p 15%) | C1 (Ta d 56%, As p 15% and Se p 13%) | 0.0799, 0.0215, 0.0005 | 0.0439 | 0.0118 | 0.0003 | weak |
| 2.098 | V1 (Ta d 49% and Se p 33%) | C4 (Ta d 66% and Se p 10%) | 0.0086, 0.4411, 0.0200 | 0.0047 | 0.2429 | 0.0110 | allowed |

At Γ:

| ΔE (eV) | From | To | r² along x, y, z (Å²) | f along x | f along y | f along z | Kind |
| --- | --- | --- | --- | --- | --- | --- | --- |
| 0.214 | V1 (Se p 63%, Sb p 18% and As p 14%) | C1 (Ta d 77%) | 0.0443, 0.0002, 0.0112 | 0.0025 | 0.0000 | 0.0006 | weak |
| 0.256 | V1 (Se p 63%, Sb p 18% and As p 14%) | C2 (Ta d 60%, Se p 17% and As p 15%) | 0.0038, 0.0002, 0.0017 | 0.0003 | 0.0000 | 0.0001 | forbidden |
| 0.674 | V2 (As p 31%, Se p 28% and Sb p 16%) | C1 (Ta d 77%) | 0.0017, 0.0270, 0.0446 | 0.0003 | 0.0048 | 0.0079 | weak |
| 0.678 | V1 (Se p 63%, Sb p 18% and As p 14%) | C3 (Ta d 51%, Se p 13% and As p 12%) | 0.0301, 0.0001, 0.0002 | 0.0054 | 0.0000 | 0.0000 | weak |
| 0.717 | V2 (As p 31%, Se p 28% and Sb p 16%) | C2 (Ta d 60%, Se p 17% and As p 15%) | 0.9018, 0.0008, 0.0000 | 0.1697 | 0.0001 | 0.0000 | allowed |
| 0.764 | V1 (Se p 63%, Sb p 18% and As p 14%) | C4 (Ta d 56% and Se p 25%) | 0.0004, 0.0000, 0.0019 | 0.0001 | 0.0000 | 0.0004 | forbidden |
| 0.934 | V1 (Se p 63%, Sb p 18% and As p 14%) | C5 (Ta d 30%, As p 17%, Sb p 15%, As s 11% and Se p 10%) | 0.3101, 0.0005, 0.0002 | 0.0760 | 0.0001 | 0.0001 | allowed |
| 1.098 | V3 (As p 62% and Sb p 28%) | C1 (Ta d 77%) | 0.1241, 0.0000, 0.0011 | 0.0358 | 0.0000 | 0.0003 | weak |
| 1.139 | V2 (As p 31%, Se p 28% and Sb p 16%) | C3 (Ta d 51%, Se p 13% and As p 12%) | 0.0003, 0.6375, 0.0844 | 0.0001 | 0.1905 | 0.0252 | allowed |
| 1.141 | V3 (As p 62% and Sb p 28%) | C2 (Ta d 60%, Se p 17% and As p 15%) | 0.0077, 0.0010, 0.0097 | 0.0023 | 0.0003 | 0.0029 | weak |
| 1.224 | V2 (As p 31%, Se p 28% and Sb p 16%) | C4 (Ta d 56% and Se p 25%) | 1.1295, 0.0008, 0.0028 | 0.3628 | 0.0003 | 0.0009 | allowed |
| 1.262 | V1 (Se p 63%, Sb p 18% and As p 14%) | C6 (Ta d 51%, Se p 14% and Sb p 12%) | 0.2834, 0.0029, 0.0023 | 0.0938 | 0.0010 | 0.0008 | allowed |

The lowest transition, at (0, 0.5, 0), goes from Se p 63%, Sb p 18% and As p 14% to Ta d 79%. It is weak, with f = 0.002 along x. The lowest allowed one at the points listed lies 0.505 eV higher, at Γ.

#### The spectrum

These are rows of VASP's imaginary part, every 0.1 eV and then every 0.5, on the 8×2×2 mesh, from just under the gap, before any shift.

```
  frequency dependent IMAGINARY DIELECTRIC FUNCTION (independent particle, no local field effects) density-density
     E(ev)      X         Y         Z
    0.000000    0.000000    0.000000    0.000000
    0.100000    0.002846    0.000489    0.000144
    0.200000    0.023911    0.004707    0.002345
    0.300000    0.054868    0.013433    0.014742
    0.400000    0.055456    0.035359    0.036021
    0.500000    0.045275    0.085808    0.054712
    0.600000    0.160224    0.204980    0.080585
    0.700000    0.377902    0.304839    0.065617
    0.800000    0.792910    0.292375    0.027681
    0.900000    0.544984    0.202874    0.045324
    1.000000    0.229362    0.279821    0.191388
    1.100000    0.827676    0.804905    0.356154
    1.200000    2.124305    1.137170    0.455715
    1.300000    3.066994    1.011216    1.387033
    1.400000    4.222540    1.164133    2.064641
    1.500000    4.056893    2.308821    1.465336
    1.600000    5.525299    3.638467    2.320698
    1.700000    6.234955    2.825219    2.195022
    1.800000    5.298887    2.676248    1.805820
    1.900000    3.529813    2.977980    2.440272
    2.000000    2.906814    3.906388    4.203802
    2.100000    4.064282    3.966234    5.616762
    2.200000    6.486128    4.001927    5.218963
    2.300000    6.214070    5.191156    5.474845
    2.400000    5.345072    6.808080    5.885978
    2.500000    6.196289    5.722426    6.381495
    2.600000    7.198552    5.979863    7.127391
    2.700000    7.891795    5.465558    5.648296
    2.800000    8.334167    6.044225    5.612900
    2.900000    7.024126    6.915460    5.792454
    3.000000    7.108700    6.908479    6.860606
    3.100000    7.883423    6.401051    7.854970
    3.200000    7.424052    5.836444    6.740879
    3.300000    7.251329    6.429697    5.712794
    3.400000    5.915333    6.679085    5.342956
    3.500000    5.784688    6.946645    6.335830
    3.600000    6.770026    7.282452    6.939353
    3.700000    8.427017    6.347797    6.563687
    3.800000    8.942143    6.080943    6.530308
    3.900000    7.566663    6.153497    6.058186
    4.000000    7.791758    6.355518    6.279280
    4.100000    8.057366    6.943928    7.079205
    4.200000    6.930937    6.532391    7.280478
    4.300000    7.553160    6.469109    7.147140
    4.400000    9.011081    6.899044    7.424638
    4.500000    9.091212    6.447155    7.437353
    4.600000    9.050594    6.623131    7.653625
    4.700000    8.114469    6.990004    7.771683
    4.800000    7.858453    6.822055    7.885346
    4.900000    7.029347    6.442817    7.444462
    5.000000    6.615931    6.863004    7.119300
    5.100000    6.901622    6.894690    6.957738
    5.200000    6.987552    6.941692    6.740959
    5.300000    6.662498    7.615684    6.646281
    5.400000    6.501361    7.659311    5.991763
    5.500000    6.149473    6.910965    5.971625
    5.600000    5.800766    6.716375    6.096117
    5.700000    5.720946    6.638201    6.147402
    5.800000    5.234180    6.658921    6.447822
    5.900000    4.977892    6.984105    6.832220
    6.000000    4.987942    6.342985    6.848698
    6.100000    4.863311    6.536472    6.267626
    6.200000    4.468595    6.349529    5.656742
    6.300000    4.281503    5.448973    4.978418
    6.400000    4.375799    5.054725    4.662706
    6.500000    4.375781    4.757758    4.731607
    6.600000    4.123813    4.326342    4.589885
    6.700000    4.094335    4.157733    4.133501
    6.800000    3.857752    4.275483    4.262003
    6.900000    3.548613    4.298286    4.225899
    7.000000    3.493903    4.153818    3.904790
    7.100000    3.610105    3.915156    3.785514
    7.200000    3.414708    3.783716    3.940595
    7.300000    2.946652    3.513859    3.959339
    7.400000    2.925958    3.236049    4.189428
    7.500000    3.208323    3.791993    4.423101
    7.600000    3.460437    3.921329    3.866866
    7.700000    3.590213    3.821295    3.910401
    7.800000    3.778939    3.612119    3.749491
    7.900000    3.818324    3.446313    3.474468
    8.000000    3.587075    3.498277    3.262324
    8.100000    2.958995    3.440139    3.195597
    8.200000    2.662252    3.159221    3.281866
    8.300000    2.563864    2.982823    3.337317
    8.400000    2.451411    2.770580    3.183833
    8.500000    2.350537    2.635889    2.963148
    8.600000    2.543831    2.671430    2.621376
    8.700000    2.848882    2.715961    2.807253
    8.800000    2.606037    2.643770    2.952020
    8.900000    2.239704    2.605263    2.461832
    9.000000    2.209648    2.674610    2.417152
    9.100000    2.216518    2.853047    2.680708
    9.200000    2.105828    2.886881    2.679440
    9.300000    2.160211    2.730246    2.554039
    9.400000    2.379775    2.689369    2.680254
    9.500000    2.628751    2.696152    2.822014
    9.600000    2.748036    2.811611    3.033232
    9.700000    2.722392    3.037513    3.494199
    9.800000    2.711379    3.317143    3.834569
    9.900000    2.858493    3.345666    4.158265
   10.000000    2.953804    3.269997    4.416792
   10.100000    2.960118    3.336276    4.391411
   10.200000    2.903697    3.399708    4.380872
   10.500000    2.627642    3.265305    3.499610
   11.000000    1.657658    1.846659    2.399908
   11.500000    1.396769    1.369758    1.586326
   12.000000    1.849420    1.336941    1.618207
   12.500000    1.917064    1.934567    1.591146
   13.000000    1.699626    1.357836    1.293260
   13.500000    1.062160    0.887451    0.889205
   14.000000    0.969271    0.839510    0.811459
   14.500000    0.931875    0.784664    0.775138
   15.000000    0.817966    0.693584    0.666996
   15.500000    0.692186    0.679054    0.611453
   16.000000    0.675889    0.604997    0.597395
   16.500000    0.610085    0.597344    0.552084
   17.000000    0.570499    0.555842    0.531383
   17.500000    0.604781    0.575227    0.494892
   18.000000    0.510059    0.508809    0.437930
   18.500000    0.497002    0.479154    0.446716
   19.000000    0.458744    0.463855    0.414184
   19.500000    0.446920    0.443204    0.391671
   20.000000    0.414974    0.412221    0.371008
   20.500000    0.393852    0.372451    0.371094
   21.000000    0.370130    0.351963    0.336832
   21.500000    0.346285    0.344674    0.310626
   22.000000    0.324663    0.341240    0.312054
```

Every transition under 30 eV was moved up by the 0.401 eV that brings the gap to HSE06's, with its dipole kept, and ε₁ was found again. That takes the mean static permittivity from 8.44 to 7.65, with principal values from 7.11 to 8.20.

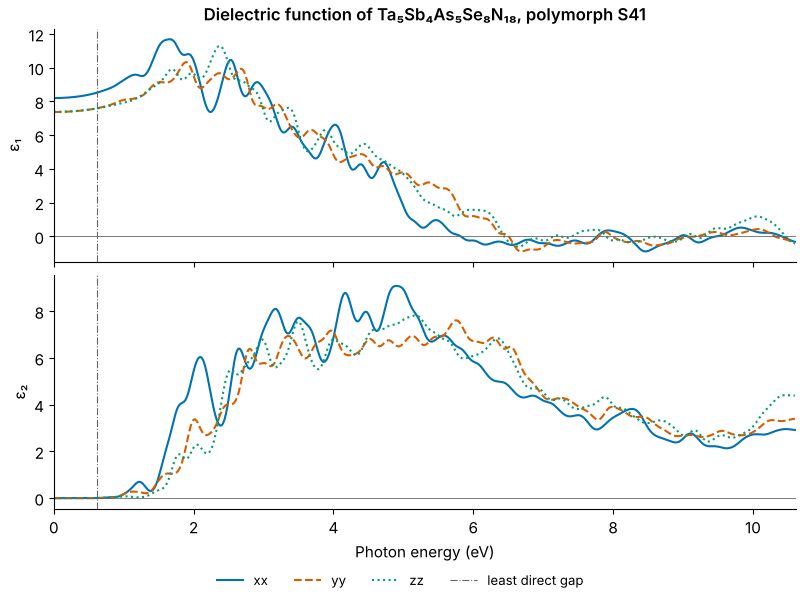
The real (top) and imaginary (bottom) diagonal parts of the dielectric tensor from independent transitions in r²SCAN+rVV10, moved up by 0.40 eV to HSE06's gap, smoothed by 0.05 eV.

The table gives the tensor that results, in the axes above, each value as a mean over 0.02 eV. The complex index is n + ik = √ε, the absorption coefficient is α = 4πk/λ, and the reflectance face on is |(√ε − 1)/(√ε + 1)|². In the table n, k and α are those of the mean of the tensor's diagonal, and R is the mean over its three principal polarisations.

| Energy (eV) | ε₁ xx | ε₁ yy | ε₁ zz | ε₁ xy | ε₁ xz | ε₁ yz | ε₂ xx | ε₂ yy | ε₂ zz | ε₂ xy | ε₂ xz | ε₂ yz | n | k | α (1/µm) | R (%) |
| --- | --- | --- | --- | --- | --- | --- | --- | --- | --- | --- | --- | --- | --- | --- | --- | --- |
| 0.0 | 8.20 | 7.37 | 7.38 | 0.03 | -0.04 | -0.27 | 0.00 | 0.00 | 0.00 | 0.00 | 0.00 | 0.00 | 2.766 | 0.000 | 0.00 | 22.0 |
| 0.1 | 8.20 | 7.38 | 7.39 | 0.03 | -0.04 | -0.27 | 0.00 | 0.00 | 0.00 | 0.00 | 0.00 | 0.00 | 2.767 | 0.000 | 0.00 | 22.0 |
| 0.2 | 8.23 | 7.39 | 7.40 | 0.03 | -0.04 | -0.27 | 0.00 | 0.00 | 0.00 | 0.00 | 0.00 | 0.00 | 2.770 | 0.000 | 0.00 | 22.0 |
| 0.3 | 8.27 | 7.42 | 7.43 | 0.03 | -0.04 | -0.28 | 0.00 | 0.00 | 0.00 | 0.00 | 0.00 | 0.00 | 2.775 | 0.000 | 0.00 | 22.1 |
| 0.4 | 8.32 | 7.46 | 7.46 | 0.03 | -0.04 | -0.28 | 0.00 | 0.00 | 0.00 | 0.00 | 0.00 | 0.00 | 2.783 | 0.000 | 0.00 | 22.2 |
| 0.5 | 8.39 | 7.51 | 7.51 | 0.03 | -0.04 | -0.29 | 0.00 | 0.00 | 0.00 | 0.00 | 0.00 | 0.00 | 2.794 | 0.000 | 0.00 | 22.3 |
| 0.6 | 8.49 | 7.58 | 7.57 | 0.03 | -0.04 | -0.30 | 0.00 | 0.00 | 0.00 | 0.00 | 0.00 | 0.00 | 2.807 | 0.000 | 0.00 | 22.5 |
| 0.7 | 8.63 | 7.67 | 7.65 | 0.04 | -0.04 | -0.31 | 0.01 | 0.00 | 0.01 | 0.00 | 0.00 | 0.00 | 2.825 | 0.002 | 0.01 | 22.7 |
| 0.8 | 8.77 | 7.78 | 7.73 | 0.04 | -0.04 | -0.33 | 0.04 | 0.01 | 0.03 | 0.00 | -0.01 | -0.01 | 2.845 | 0.005 | 0.04 | 23.0 |
| 0.9 | 8.98 | 7.94 | 7.83 | 0.05 | -0.03 | -0.36 | 0.04 | 0.03 | 0.05 | 0.00 | 0.00 | -0.03 | 2.872 | 0.007 | 0.07 | 23.3 |
| 1.0 | 9.28 | 8.12 | 7.92 | 0.06 | -0.03 | -0.37 | 0.16 | 0.18 | 0.08 | 0.04 | 0.00 | -0.09 | 2.905 | 0.024 | 0.24 | 23.7 |
| 1.1 | 9.53 | 8.12 | 8.02 | 0.02 | -0.03 | -0.30 | 0.36 | 0.29 | 0.06 | 0.05 | 0.01 | -0.11 | 2.925 | 0.041 | 0.45 | 24.0 |
| 1.2 | 9.61 | 8.22 | 8.21 | 0.00 | -0.04 | -0.29 | 0.77 | 0.28 | 0.03 | 0.04 | 0.01 | -0.06 | 2.947 | 0.061 | 0.74 | 24.3 |
| 1.3 | 9.42 | 8.40 | 8.49 | -0.01 | -0.03 | -0.30 | 0.53 | 0.19 | 0.04 | 0.01 | 0.00 | -0.02 | 2.961 | 0.043 | 0.56 | 24.5 |
| 1.4 | 10.22 | 8.91 | 8.82 | -0.01 | -0.02 | -0.41 | 0.20 | 0.27 | 0.19 | 0.02 | 0.02 | 0.07 | 3.052 | 0.036 | 0.51 | 25.6 |
| 1.5 | 11.36 | 9.19 | 9.03 | -0.03 | -0.04 | -0.62 | 0.81 | 0.79 | 0.36 | -0.05 | 0.04 | -0.09 | 3.141 | 0.104 | 1.58 | 26.7 |
| 1.6 | 11.64 | 9.09 | 9.52 | 0.08 | -0.06 | -0.55 | 2.08 | 1.09 | 0.43 | -0.04 | 0.03 | -0.31 | 3.181 | 0.189 | 3.06 | 27.3 |
| 1.7 | 11.81 | 9.21 | 10.12 | 0.03 | -0.05 | -0.42 | 3.09 | 1.01 | 1.35 | 0.04 | 0.03 | -0.42 | 3.234 | 0.281 | 4.84 | 28.1 |
| 1.8 | 10.83 | 9.89 | 9.25 | -0.02 | -0.09 | -0.16 | 4.20 | 1.15 | 2.08 | -0.02 | 0.05 | -0.23 | 3.184 | 0.389 | 7.10 | 27.9 |
| 1.9 | 10.82 | 10.56 | 9.43 | 0.08 | -0.11 | -0.82 | 4.05 | 2.29 | 1.46 | -0.07 | 0.00 | 0.00 | 3.230 | 0.403 | 7.76 | 28.4 |
| 2.0 | 10.61 | 9.50 | 9.76 | 0.08 | -0.13 | -0.80 | 5.58 | 3.68 | 2.31 | 0.03 | -0.03 | -1.26 | 3.212 | 0.600 | 12.17 | 29.1 |
| 2.1 | 8.97 | 8.59 | 9.19 | 0.03 | -0.08 | 0.45 | 6.23 | 2.85 | 2.21 | 0.02 | -0.14 | -1.19 | 3.049 | 0.617 | 13.12 | 27.8 |
| 2.2 | 7.24 | 9.17 | 9.85 | 0.06 | 0.08 | 0.75 | 5.27 | 2.67 | 1.78 | 0.00 | -0.07 | -0.57 | 3.007 | 0.538 | 12.00 | 27.1 |
| 2.3 | 7.51 | 9.54 | 11.02 | 0.04 | 0.05 | 1.20 | 3.55 | 2.92 | 2.39 | 0.03 | 0.04 | 0.01 | 3.096 | 0.477 | 11.12 | 27.2 |
| 2.4 | 8.99 | 9.75 | 11.45 | 0.00 | 0.02 | 0.56 | 2.87 | 3.82 | 4.20 | -0.03 | 0.13 | 1.49 | 3.222 | 0.563 | 13.70 | 28.9 |
| 2.5 | 10.64 | 9.19 | 10.21 | 0.15 | -0.19 | -1.01 | 4.05 | 4.02 | 5.67 | -0.10 | 0.10 | 1.02 | 3.242 | 0.706 | 17.90 | 30.0 |
| 2.6 | 10.07 | 9.56 | 9.08 | 0.20 | -0.08 | -1.05 | 6.48 | 4.04 | 5.22 | 0.14 | -0.09 | 0.19 | 3.200 | 0.820 | 21.61 | 30.1 |
| 2.7 | 8.14 | 10.23 | 9.34 | 0.05 | 0.01 | -0.89 | 6.24 | 5.24 | 5.50 | 0.08 | 0.08 | -0.16 | 3.168 | 0.894 | 24.45 | 30.3 |
| 2.8 | 8.51 | 8.52 | 8.79 | 0.12 | -0.19 | -0.58 | 5.30 | 6.79 | 5.86 | 0.15 | 0.10 | -0.11 | 3.089 | 0.969 | 27.49 | 30.0 |
| 2.9 | 9.35 | 7.63 | 8.70 | -0.02 | -0.20 | -1.03 | 6.17 | 5.64 | 6.33 | 0.19 | -0.10 | 0.15 | 3.085 | 0.980 | 28.80 | 30.1 |
| 3.0 | 8.73 | 7.72 | 7.40 | -0.05 | -0.04 | -1.27 | 7.28 | 5.91 | 7.08 | 0.14 | -0.03 | -0.64 | 3.032 | 1.114 | 33.87 | 30.6 |
| 3.1 | 8.08 | 7.48 | 6.59 | -0.14 | -0.25 | -0.66 | 7.87 | 5.50 | 5.69 | 0.11 | -0.03 | -0.53 | 2.926 | 1.086 | 34.11 | 29.3 |
| 3.2 | 6.70 | 8.02 | 7.42 | -0.09 | -0.07 | -1.47 | 8.27 | 6.06 | 5.62 | -0.08 | -0.29 | -0.38 | 2.942 | 1.130 | 36.64 | 30.1 |
| 3.3 | 5.95 | 7.30 | 7.48 | 0.10 | 0.12 | -1.55 | 7.08 | 6.97 | 5.88 | 0.03 | -0.09 | -1.65 | 2.872 | 1.156 | 38.68 | 29.4 |
| 3.4 | 6.74 | 6.35 | 7.76 | -0.10 | -0.01 | -0.53 | 7.11 | 6.93 | 6.84 | 0.16 | 0.05 | -2.13 | 2.897 | 1.201 | 41.38 | 30.1 |
| 3.5 | 5.94 | 5.74 | 6.25 | -0.13 | -0.10 | 0.06 | 7.91 | 6.41 | 7.85 | -0.12 | -0.03 | -1.82 | 2.782 | 1.329 | 47.13 | 30.6 |
| 3.6 | 5.29 | 6.08 | 4.91 | 0.16 | -0.08 | 0.21 | 7.43 | 5.80 | 6.73 | -0.10 | -0.05 | -1.60 | 2.647 | 1.257 | 45.86 | 28.9 |
| 3.7 | 4.66 | 6.42 | 5.16 | 0.12 | -0.11 | 0.48 | 7.25 | 6.43 | 5.72 | 0.18 | -0.13 | -1.68 | 2.631 | 1.229 | 46.07 | 28.6 |
| 3.8 | 4.67 | 5.89 | 5.91 | -0.03 | -0.03 | 0.69 | 5.92 | 6.71 | 5.37 | 0.19 | -0.18 | -1.37 | 2.610 | 1.149 | 44.26 | 27.5 |
| 3.9 | 5.95 | 5.79 | 6.53 | -0.20 | 0.11 | 0.69 | 5.78 | 6.97 | 6.30 | 0.16 | -0.20 | -1.56 | 2.728 | 1.164 | 46.01 | 28.7 |
| 4.0 | 6.71 | 4.74 | 5.56 | -0.22 | 0.16 | 1.57 | 6.78 | 7.29 | 6.92 | -0.10 | 0.03 | -1.57 | 2.709 | 1.291 | 52.36 | 30.4 |
| 4.1 | 6.41 | 4.31 | 5.25 | -0.01 | -0.03 | 1.84 | 8.48 | 6.33 | 6.59 | -0.11 | -0.05 | -0.50 | 2.667 | 1.337 | 55.56 | 30.5 |
| 4.2 | 4.36 | 4.66 | 4.89 | -0.04 | 0.16 | 1.27 | 8.94 | 6.09 | 6.53 | -0.01 | -0.05 | -0.13 | 2.568 | 1.399 | 59.57 | 30.2 |
| 4.3 | 3.79 | 4.77 | 4.97 | -0.01 | 0.01 | 1.21 | 7.49 | 6.14 | 6.05 | -0.08 | 0.06 | -0.16 | 2.497 | 1.314 | 57.26 | 28.8 |
| 4.4 | 4.54 | 4.93 | 5.53 | -0.01 | 0.10 | 1.08 | 7.75 | 6.33 | 6.26 | -0.04 | -0.11 | 0.07 | 2.591 | 1.309 | 58.35 | 29.2 |
| 4.5 | 3.45 | 4.63 | 5.38 | 0.07 | 0.22 | 0.93 | 8.09 | 6.92 | 7.09 | -0.12 | 0.09 | 0.10 | 2.560 | 1.438 | 65.60 | 30.8 |
| 4.6 | 3.55 | 3.96 | 4.72 | 0.18 | 0.09 | 0.90 | 6.94 | 6.58 | 7.24 | 0.07 | 0.22 | 0.15 | 2.460 | 1.407 | 65.59 | 29.6 |
| 4.7 | 4.60 | 4.29 | 4.55 | -0.01 | -0.05 | 0.78 | 7.57 | 6.49 | 7.17 | 0.17 | 0.19 | 0.33 | 2.536 | 1.395 | 66.47 | 29.8 |
| 4.8 | 3.99 | 3.83 | 4.27 | -0.08 | -0.07 | 0.45 | 8.95 | 6.88 | 7.42 | 0.05 | 0.11 | 0.25 | 2.527 | 1.534 | 74.63 | 31.6 |
| 4.9 | 2.74 | 3.63 | 3.99 | -0.02 | -0.06 | 0.57 | 9.08 | 6.43 | 7.40 | 0.07 | 0.14 | -0.08 | 2.433 | 1.570 | 77.96 | 31.7 |
| 5.0 | 1.80 | 3.87 | 3.73 | -0.13 | -0.16 | 0.77 | 9.09 | 6.60 | 7.67 | 0.10 | 0.13 | 0.04 | 2.400 | 1.622 | 82.18 | 32.5 |
| 5.1 | 0.97 | 3.56 | 3.27 | -0.19 | -0.19 | 0.99 | 8.15 | 6.99 | 7.75 | -0.06 | 0.00 | 0.03 | 2.309 | 1.653 | 85.43 | 33.0 |
| 5.2 | 0.77 | 2.97 | 2.71 | -0.04 | -0.09 | 1.21 | 7.89 | 6.84 | 7.88 | -0.15 | -0.07 | 0.64 | 2.235 | 1.686 | 88.88 | 33.3 |
| 5.3 | 0.41 | 3.12 | 2.07 | 0.02 | -0.02 | 0.67 | 7.00 | 6.43 | 7.46 | -0.02 | 0.00 | 1.18 | 2.130 | 1.635 | 87.82 | 32.0 |
| 5.4 | 0.91 | 3.22 | 1.99 | -0.08 | -0.07 | -0.04 | 6.61 | 6.86 | 7.15 | -0.06 | 0.03 | 1.06 | 2.146 | 1.602 | 87.67 | 31.3 |
| 5.5 | 1.00 | 2.81 | 1.68 | 0.02 | -0.03 | -0.34 | 6.89 | 6.91 | 6.98 | -0.16 | -0.02 | 0.56 | 2.121 | 1.633 | 91.03 | 31.8 |
| 5.6 | 0.59 | 2.90 | 1.63 | 0.11 | 0.01 | -0.30 | 7.01 | 6.96 | 6.75 | -0.04 | 0.07 | 0.19 | 2.100 | 1.644 | 93.33 | 32.1 |
| 5.7 | 0.12 | 2.56 | 1.19 | 0.03 | -0.06 | -0.18 | 6.66 | 7.58 | 6.62 | 0.01 | 0.11 | -0.24 | 2.044 | 1.700 | 98.21 | 33.2 |
| 5.8 | 0.12 | 1.61 | 1.27 | 0.05 | -0.14 | 0.46 | 6.45 | 7.65 | 5.98 | -0.01 | 0.12 | -0.34 | 1.970 | 1.698 | 99.83 | 32.8 |
| 5.9 | -0.29 | 1.10 | 1.58 | 0.02 | -0.21 | 0.64 | 6.17 | 6.93 | 5.97 | 0.05 | 0.01 | 0.06 | 1.898 | 1.675 | 100.16 | 32.6 |
| 6.0 | -0.19 | 1.26 | 1.57 | -0.04 | -0.13 | 0.69 | 5.80 | 6.70 | 6.11 | 0.00 | -0.08 | 0.28 | 1.891 | 1.641 | 99.79 | 32.0 |
| 6.1 | -0.43 | 1.06 | 1.57 | -0.02 | -0.07 | 0.59 | 5.72 | 6.66 | 6.18 | -0.06 | -0.04 | 0.54 | 1.866 | 1.658 | 102.51 | 32.5 |
| 6.2 | -0.50 | 1.11 | 1.49 | 0.04 | -0.06 | 0.47 | 5.24 | 6.66 | 6.43 | -0.06 | -0.04 | 0.64 | 1.850 | 1.651 | 103.75 | 32.4 |
| 6.3 | -0.33 | 0.55 | 1.12 | 0.06 | -0.03 | 0.37 | 5.00 | 7.00 | 6.82 | -0.02 | 0.00 | 0.93 | 1.835 | 1.709 | 109.15 | 33.3 |
| 6.4 | -0.29 | 0.05 | 0.25 | 0.06 | -0.06 | -0.22 | 4.99 | 6.36 | 6.84 | 0.00 | 0.02 | 0.98 | 1.742 | 1.741 | 112.91 | 33.8 |
| 6.5 | -0.50 | 0.19 | -0.34 | 0.05 | -0.04 | -0.49 | 4.86 | 6.50 | 6.26 | 0.06 | 0.02 | 0.53 | 1.682 | 1.745 | 114.96 | 34.3 |
| 6.6 | -0.51 | -0.74 | -0.60 | -0.05 | -0.08 | -0.35 | 4.48 | 6.35 | 5.70 | 0.07 | 0.07 | 0.19 | 1.570 | 1.755 | 117.43 | 35.0 |
| 6.7 | -0.29 | -0.94 | -0.60 | -0.07 | -0.13 | -0.27 | 4.27 | 5.44 | 4.98 | -0.06 | 0.02 | 0.05 | 1.471 | 1.665 | 113.06 | 33.6 |
| 6.8 | -0.15 | -0.74 | -0.21 | 0.04 | -0.10 | 0.05 | 4.38 | 5.09 | 4.67 | -0.08 | -0.01 | -0.20 | 1.477 | 1.596 | 109.97 | 31.9 |
| 6.9 | -0.36 | -0.82 | -0.07 | 0.04 | -0.08 | 0.47 | 4.38 | 4.78 | 4.72 | 0.02 | 0.01 | 0.11 | 1.455 | 1.591 | 111.28 | 32.2 |
| 7.0 | -0.41 | -0.66 | -0.31 | -0.04 | -0.09 | 0.36 | 4.14 | 4.32 | 4.59 | -0.02 | 0.02 | 0.48 | 1.399 | 1.555 | 110.31 | 31.8 |
| 7.1 | -0.43 | -0.31 | -0.13 | 0.03 | -0.09 | 0.19 | 4.11 | 4.17 | 4.14 | -0.09 | 0.03 | 0.61 | 1.389 | 1.489 | 107.18 | 30.0 |
| 7.2 | -0.59 | -0.19 | 0.13 | 0.08 | -0.14 | 0.00 | 3.86 | 4.29 | 4.27 | 0.00 | 0.04 | 0.67 | 1.401 | 1.477 | 107.78 | 29.6 |
| 7.3 | -0.48 | -0.29 | -0.10 | 0.00 | -0.16 | -0.13 | 3.55 | 4.29 | 4.23 | 0.01 | -0.01 | 0.61 | 1.368 | 1.470 | 108.75 | 29.5 |
| 7.4 | -0.25 | -0.42 | -0.05 | 0.04 | -0.15 | -0.23 | 3.48 | 4.15 | 3.90 | -0.03 | -0.03 | 0.59 | 1.344 | 1.430 | 107.27 | 28.5 |
| 7.5 | -0.24 | -0.42 | 0.23 | 0.03 | -0.14 | -0.34 | 3.58 | 3.90 | 3.77 | 0.00 | -0.04 | 0.50 | 1.344 | 1.396 | 106.15 | 27.7 |
| 7.6 | -0.46 | -0.36 | 0.36 | 0.02 | -0.11 | -0.32 | 3.42 | 3.78 | 3.94 | -0.01 | -0.05 | 0.43 | 1.334 | 1.392 | 107.22 | 27.9 |
| 7.7 | -0.33 | -0.38 | 0.36 | 0.02 | -0.13 | -0.37 | 2.98 | 3.54 | 3.96 | 0.00 | -0.03 | 0.43 | 1.300 | 1.343 | 104.82 | 26.8 |
| 7.8 | 0.15 | 0.05 | 0.44 | 0.01 | -0.11 | -0.44 | 2.92 | 3.25 | 4.17 | -0.02 | -0.08 | 0.37 | 1.353 | 1.273 | 100.67 | 24.3 |
| 7.9 | 0.37 | 0.36 | -0.02 | 0.04 | -0.06 | -0.51 | 3.20 | 3.79 | 4.43 | -0.05 | -0.06 | 0.33 | 1.424 | 1.336 | 106.98 | 25.5 |
| 8.0 | 0.32 | -0.09 | -0.31 | 0.10 | -0.05 | -0.58 | 3.47 | 3.93 | 3.90 | 0.01 | 0.00 | 0.11 | 1.368 | 1.377 | 111.62 | 27.2 |
| 8.1 | 0.23 | -0.23 | -0.12 | 0.02 | -0.12 | -0.31 | 3.60 | 3.81 | 3.90 | 0.06 | 0.03 | 0.01 | 1.366 | 1.380 | 113.27 | 27.2 |
| 8.2 | 0.01 | -0.37 | -0.39 | -0.01 | -0.16 | -0.30 | 3.79 | 3.60 | 3.74 | -0.02 | -0.02 | 0.26 | 1.317 | 1.408 | 117.04 | 28.4 |
| 8.3 | -0.35 | -0.28 | -0.35 | 0.04 | -0.11 | -0.50 | 3.85 | 3.45 | 3.49 | -0.03 | -0.06 | 0.22 | 1.282 | 1.403 | 118.06 | 28.6 |
| 8.4 | -0.86 | -0.26 | -0.28 | 0.05 | -0.09 | -0.50 | 3.57 | 3.50 | 3.26 | -0.02 | 0.00 | 0.11 | 1.225 | 1.404 | 119.50 | 29.3 |
| 8.5 | -0.90 | -0.48 | -0.07 | 0.06 | -0.13 | -0.58 | 2.96 | 3.45 | 3.20 | 0.01 | 0.01 | 0.09 | 1.174 | 1.365 | 117.60 | 29.2 |
| 8.6 | -0.65 | -0.56 | 0.01 | 0.04 | -0.16 | -0.65 | 2.66 | 3.14 | 3.28 | 0.02 | 0.00 | -0.15 | 1.152 | 1.315 | 114.58 | 28.5 |
| 8.7 | -0.48 | -0.47 | -0.13 | 0.03 | -0.16 | -0.43 | 2.57 | 2.98 | 3.36 | 0.01 | -0.05 | -0.32 | 1.147 | 1.294 | 114.09 | 27.7 |
| 8.8 | -0.35 | -0.44 | -0.28 | 0.03 | -0.12 | -0.26 | 2.47 | 2.78 | 3.19 | -0.01 | -0.04 | -0.22 | 1.113 | 1.263 | 112.67 | 26.8 |
| 8.9 | -0.16 | -0.21 | -0.33 | 0.05 | -0.13 | -0.29 | 2.34 | 2.63 | 2.95 | 0.02 | 0.00 | -0.18 | 1.100 | 1.201 | 108.31 | 25.0 |
| 9.0 | 0.14 | -0.07 | -0.12 | 0.01 | -0.16 | -0.22 | 2.53 | 2.67 | 2.62 | 0.00 | 0.01 | -0.21 | 1.138 | 1.146 | 104.51 | 22.9 |
| 9.1 | -0.08 | -0.01 | 0.25 | 0.04 | -0.22 | -0.18 | 2.84 | 2.72 | 2.81 | -0.02 | 0.02 | -0.16 | 1.192 | 1.169 | 107.86 | 22.9 |
| 9.2 | -0.40 | -0.02 | -0.09 | 0.05 | -0.24 | -0.15 | 2.60 | 2.65 | 2.96 | -0.02 | -0.04 | -0.12 | 1.133 | 1.208 | 112.60 | 24.8 |
| 9.3 | -0.28 | 0.13 | -0.06 | 0.08 | -0.24 | -0.17 | 2.25 | 2.61 | 2.45 | -0.03 | -0.04 | -0.05 | 1.088 | 1.120 | 105.57 | 22.8 |
| 9.4 | -0.04 | 0.25 | 0.40 | 0.10 | -0.25 | -0.21 | 2.21 | 2.67 | 2.41 | 0.02 | -0.06 | -0.02 | 1.150 | 1.058 | 100.84 | 20.3 |
| 9.5 | 0.00 | 0.27 | 0.52 | 0.07 | -0.27 | -0.27 | 2.22 | 2.86 | 2.69 | 0.04 | -0.08 | -0.04 | 1.197 | 1.082 | 104.17 | 20.7 |
| 9.6 | 0.15 | 0.08 | 0.41 | 0.05 | -0.25 | -0.25 | 2.12 | 2.88 | 2.69 | 0.03 | -0.09 | -0.06 | 1.180 | 1.086 | 105.64 | 20.7 |
| 9.7 | 0.37 | 0.06 | 0.59 | 0.02 | -0.30 | -0.29 | 2.16 | 2.73 | 2.55 | 0.01 | -0.02 | 0.00 | 1.192 | 1.040 | 102.21 | 19.3 |
| 9.8 | 0.55 | 0.17 | 0.83 | 0.04 | -0.43 | -0.37 | 2.38 | 2.69 | 2.68 | -0.06 | -0.07 | 0.01 | 1.254 | 1.029 | 102.16 | 19.0 |
| 9.9 | 0.48 | 0.28 | 0.94 | 0.15 | -0.45 | -0.53 | 2.63 | 2.70 | 2.82 | -0.11 | -0.21 | 0.00 | 1.292 | 1.050 | 105.40 | 19.7 |
| 10.0 | 0.34 | 0.40 | 1.15 | 0.30 | -0.44 | -0.68 | 2.74 | 2.81 | 3.03 | -0.02 | -0.24 | -0.20 | 1.334 | 1.072 | 108.61 | 20.5 |
| 10.1 | 0.21 | 0.46 | 1.20 | 0.28 | -0.49 | -0.67 | 2.72 | 3.03 | 3.49 | 0.18 | -0.31 | -0.46 | 1.372 | 1.123 | 114.99 | 21.8 |
| 10.2 | 0.23 | 0.29 | 0.99 | 0.15 | -0.54 | -0.51 | 2.72 | 3.31 | 3.83 | 0.21 | -0.40 | -0.65 | 1.383 | 1.188 | 122.82 | 23.0 |
| 10.3 | 0.18 | 0.00 | 0.78 | 0.16 | -0.58 | -0.34 | 2.85 | 3.35 | 4.16 | 0.20 | -0.61 | -0.69 | 1.376 | 1.254 | 130.95 | 24.7 |
| 10.4 | 0.03 | -0.12 | 0.31 | 0.13 | -0.45 | -0.30 | 2.94 | 3.28 | 4.41 | 0.28 | -0.87 | -0.74 | 1.345 | 1.317 | 138.85 | 26.4 |
| 10.5 | -0.17 | -0.20 | -0.13 | 0.05 | -0.16 | -0.14 | 2.96 | 3.34 | 4.41 | 0.33 | -1.00 | -0.88 | 1.306 | 1.368 | 145.57 | 27.6 |
| 10.6 | -0.35 | -0.45 | -0.54 | -0.05 | 0.06 | 0.10 | 2.90 | 3.40 | 4.38 | 0.33 | -0.98 | -0.90 | 1.254 | 1.420 | 152.58 | 29.1 |
| 11.0 | -0.87 | -1.41 | -1.37 | -0.18 | 0.63 | 0.56 | 2.40 | 3.01 | 3.42 | 0.10 | -0.46 | -0.44 | 0.992 | 1.484 | 165.44 | 34.6 |
| 11.5 | -0.63 | -1.11 | -1.52 | -0.08 | 0.39 | 0.26 | 1.54 | 1.67 | 2.11 | 0.02 | -0.07 | -0.02 | 0.703 | 1.258 | 146.66 | 36.5 |
| 12.0 | -0.03 | -0.58 | -0.85 | -0.07 | 0.33 | 0.13 | 1.44 | 1.30 | 1.56 | 0.01 | -0.03 | 0.05 | 0.716 | 1.000 | 121.68 | 27.8 |
| 12.5 | 0.07 | 0.11 | -0.56 | -0.07 | 0.24 | 0.31 | 1.89 | 1.56 | 1.68 | -0.05 | 0.10 | 0.06 | 0.891 | 0.960 | 121.66 | 21.9 |
| 13.0 | -0.23 | -0.70 | -0.78 | -0.06 | 0.11 | -0.09 | 2.01 | 1.88 | 1.59 | -0.04 | 0.18 | 0.15 | 0.821 | 1.114 | 146.75 | 28.7 |
| 13.5 | -0.78 | -0.87 | -0.85 | 0.02 | 0.01 | -0.05 | 1.53 | 1.17 | 1.26 | -0.05 | 0.08 | -0.02 | 0.602 | 1.094 | 149.64 | 36.4 |
| 14.0 | -0.47 | -0.46 | -0.61 | -0.01 | 0.04 | 0.00 | 0.98 | 0.88 | 0.89 | 0.02 | -0.01 | -0.02 | 0.518 | 0.884 | 125.51 | 32.9 |
| 14.5 | -0.25 | -0.26 | -0.36 | -0.03 | 0.07 | 0.05 | 0.97 | 0.86 | 0.86 | 0.00 | 0.01 | -0.02 | 0.571 | 0.786 | 115.45 | 26.0 |
| 15.0 | -0.23 | -0.22 | -0.30 | -0.01 | 0.05 | 0.03 | 0.89 | 0.75 | 0.77 | 0.01 | 0.02 | -0.02 | 0.544 | 0.740 | 112.43 | 25.9 |
| 15.5 | -0.16 | -0.11 | -0.24 | -0.01 | 0.05 | 0.01 | 0.81 | 0.67 | 0.64 | 0.00 | 0.04 | 0.01 | 0.527 | 0.669 | 105.05 | 24.5 |
| 16.0 | -0.05 | -0.05 | -0.11 | -0.02 | 0.04 | 0.04 | 0.69 | 0.65 | 0.59 | -0.01 | 0.03 | 0.00 | 0.537 | 0.599 | 97.06 | 21.3 |
| 16.5 | 0.02 | 0.08 | -0.03 | -0.01 | 0.03 | 0.00 | 0.68 | 0.62 | 0.58 | 0.00 | 0.03 | -0.01 | 0.570 | 0.550 | 91.98 | 17.8 |
| 17.0 | 0.06 | 0.10 | 0.02 | -0.01 | 0.03 | 0.02 | 0.60 | 0.58 | 0.53 | -0.01 | 0.02 | -0.01 | 0.563 | 0.506 | 87.23 | 16.7 |
| 17.5 | 0.16 | 0.17 | 0.09 | -0.01 | 0.03 | 0.02 | 0.57 | 0.55 | 0.53 | -0.02 | 0.03 | 0.01 | 0.594 | 0.463 | 82.15 | 13.9 |
| 18.0 | 0.14 | 0.16 | 0.10 | 0.01 | 0.01 | 0.02 | 0.59 | 0.56 | 0.48 | -0.02 | 0.04 | 0.01 | 0.589 | 0.462 | 84.32 | 14.1 |
| 18.5 | 0.18 | 0.20 | 0.18 | 0.01 | 0.00 | 0.01 | 0.51 | 0.51 | 0.45 | -0.01 | 0.03 | 0.01 | 0.595 | 0.410 | 76.83 | 12.3 |
| 19.0 | 0.20 | 0.22 | 0.18 | 0.01 | -0.01 | 0.00 | 0.50 | 0.48 | 0.44 | -0.01 | 0.01 | 0.02 | 0.599 | 0.395 | 76.09 | 11.7 |
| 19.5 | 0.24 | 0.25 | 0.23 | 0.01 | 0.00 | 0.00 | 0.46 | 0.47 | 0.40 | 0.01 | 0.01 | 0.01 | 0.610 | 0.363 | 71.74 | 10.5 |
| 20.0 | 0.27 | 0.26 | 0.27 | 0.00 | -0.01 | 0.00 | 0.45 | 0.43 | 0.38 | 0.00 | 0.01 | 0.02 | 0.621 | 0.341 | 69.07 | 9.5 |
| 20.5 | 0.27 | 0.28 | 0.30 | 0.00 | 0.00 | -0.01 | 0.40 | 0.39 | 0.36 | 0.00 | 0.00 | 0.00 | 0.616 | 0.313 | 65.00 | 9.1 |
| 21.0 | 0.30 | 0.33 | 0.32 | 0.00 | -0.01 | -0.01 | 0.40 | 0.37 | 0.36 | -0.01 | 0.01 | -0.01 | 0.636 | 0.296 | 62.92 | 8.0 |
| 21.5 | 0.32 | 0.36 | 0.34 | 0.00 | 0.00 | -0.01 | 0.36 | 0.36 | 0.32 | 0.00 | 0.00 | -0.01 | 0.643 | 0.269 | 58.57 | 7.2 |
| 22.0 | 0.34 | 0.37 | 0.38 | 0.00 | 0.00 | 0.00 | 0.34 | 0.34 | 0.32 | 0.00 | 0.00 | -0.01 | 0.654 | 0.254 | 56.68 | 6.6 |

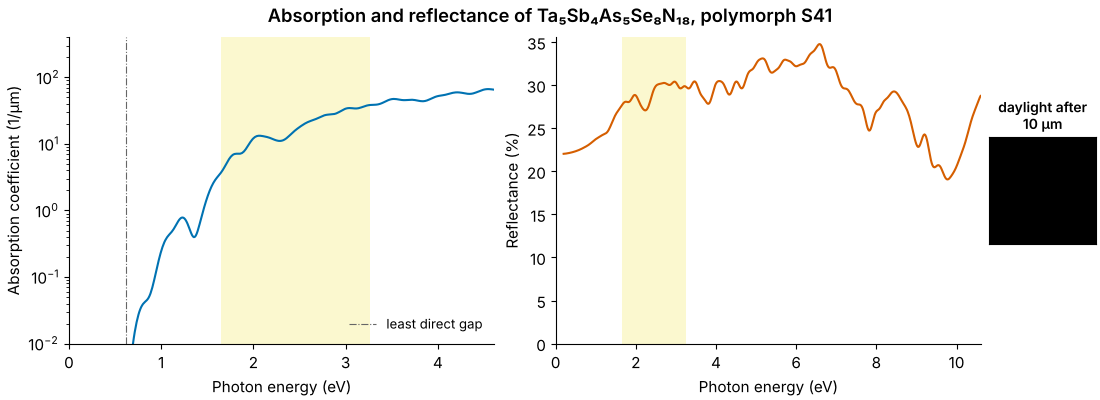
The absorption coefficient of the mean permittivity (left), and the reflectance face on as a mean over polarisations, smoothed by 0.05 eV (middle), moved up by 0.40 eV to HSE06's gap. Yellow marks the visible range. The square is the colour of daylight after 10 µm of the crystal, with no loss to reflection.

Daylight that has passed 10 µm of the crystal has the CIELAB coordinates L* 0, a* 0, b* 0, which is black. With no shift it has L* 0, a* 0, b* 0, which is black. Daylight and the eye are the CIE's standards, D65 and the observer of 1931.

These are the most prominent peaks of the mean ε₂ between bands below 11 eV, after smoothing by 0.1 eV. The shares are those of the transitions within 0.25 eV of each, by the shells on which they start and end.

| Energy (eV) | ε₂ | Largest shares |
| --- | --- | --- |
| 3.48 | 7.02 | Se p → Ta d 17% and As p → Ta d 10% |
| 4.98 | 7.69 | Se p → Ta d 13% and Se p → N p 9% |

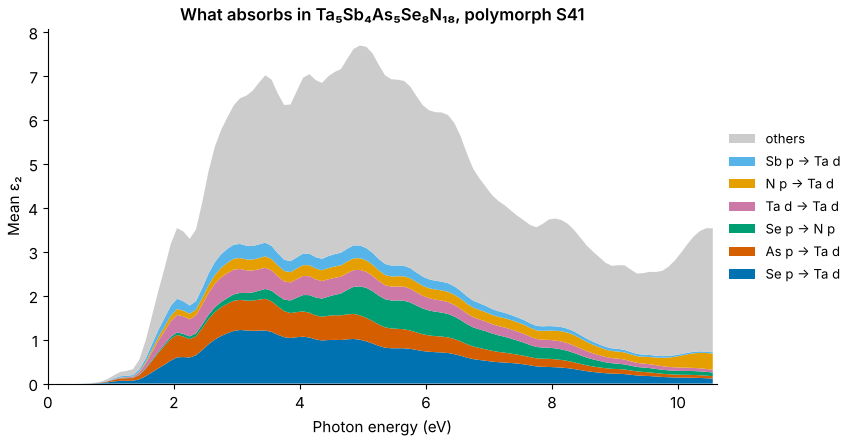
The mean ε₂, moved up by 0.40 eV to HSE06's gap, smoothed by 0.1 eV and split by the shells on which its transitions start and end. The shares are those at the coarser mesh's points, by the states' weights in the atoms' spheres.

#### Energy loss and films

A fast electron loses energy in proportion to −Im(1/ε), which peaks at a plasmon, where ε₁ passes through zero. A peak at which ε₁ stays far from zero comes from transitions between bands, and the main plasmon can lie above the range shown. Local fields, which are left out, move such peaks, and transitions above 30 eV count here only by their static part.

A free-standing film of thickness d passes the share |(1 − r²) e^(iδ) / (1 − r² e^(2iδ))|² of the light, with r = (√ε − 1)/(√ε + 1) and δ = 2π √ε d/λ. The table gives it in %, for the mean permittivity.

| Wavelength (nm) | 50 nm | 200 nm | 1000 nm |
| --- | --- | --- | --- |
| 193 | 0.3 | 0.0 | 0.0 |
| 248 | 1.1 | 0.0 | 0.0 |
| 355 | 5.9 | 0.0 | 0.0 |
| 405 | 10.4 | 0.1 | 0.0 |
| 486 | 17.9 | 1.0 | 0.0 |
| 589 | 22.3 | 4.1 | 0.0 |
| 656 | 25.1 | 13.1 | 0.0 |
| 1064 | 48.5 | 70.7 | 24.3 |
| 1550 | 68.2 | 53.6 | 45.2 |
| 2500 | 85.1 | 41.0 | 59.9 |

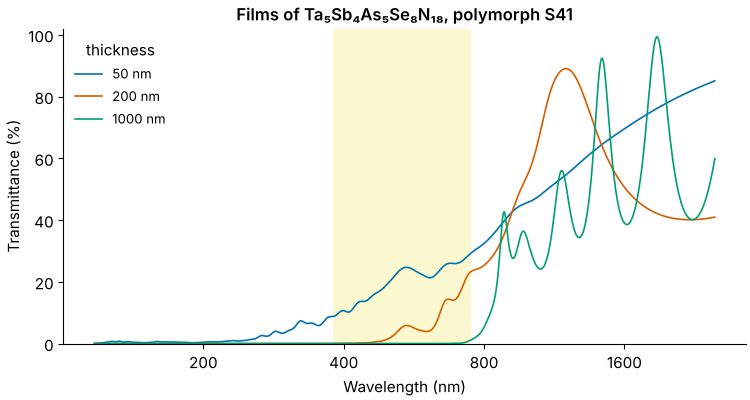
The transmittance of free-standing films of fine grains, with their interference fringes, moved up by 0.40 eV to HSE06's gap. Yellow marks the visible range.

#### Refractive index

Under the gap the principal indices are the roots of the tensor's eigenvalues, and the birefringence is the greatest less the least. The lattice's part, which lowers the index in the infrared, is left out.

| Wavelength (nm) | Least | Middle | Greatest | Mean | Birefringence |
| --- | --- | --- | --- | --- | --- |
| 2500 | 2.687 | 2.791 | 2.898 | 2.792 | 0.211 |
| 5000 | 2.671 | 2.771 | 2.872 | 2.771 | 0.201 |

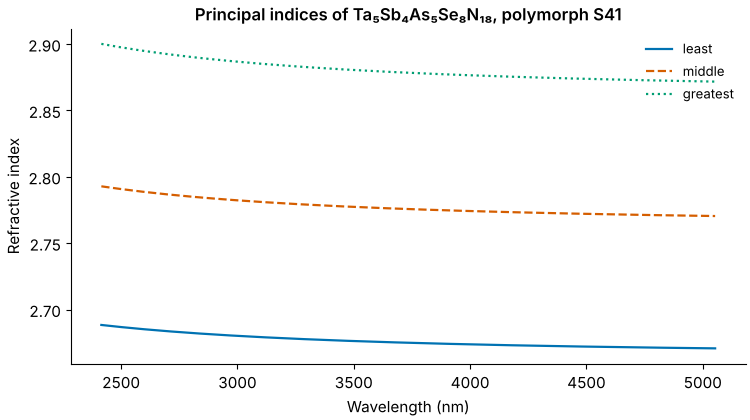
The three principal refractive indices where the crystal doesn't absorb by direct transitions, moved up by 0.40 eV to HSE06's gap. The lattice's part is left out.

#### Excitons

The gap is indirect, so this is the exciton between the two band edges, and not the one that light makes directly. The band structure's run gave the edges' curvatures along x, y and z, as inverse masses in units of the free electron's: 5.249, 0.000, 0.000 for holes and 0.367, 0.131, 0.000 for electrons. Their means are 1.750 and 0.166, so the reduced mass is μ = 1/(1.750 + 0.166) = 0.522. With the electronic permittivity ε = 7.65, the hydrogen model binds an exciton by 13.606 eV × μ/ε² = 121 meV, at a radius of 0.529 Å × ε/μ = 7.8 Å. That radius is under 8 Å, the least at which the model is trusted here, so the number only says that the exciton is tightly bound.

#### As a solar absorber

A film of thickness d with a mirror behind it absorbs the share 1 − exp(−2αd) of each energy in the standard spectrum AM1.5G (ASTM G173, 1000 W/m²), which gives its short-circuit current J. Its dark current is taken as the emission of a perfect absorber with its gap of 0.4967 eV, without spin–orbit coupling, at 300 K: J₀ = 2πq (kT)³ (x² + 2x + 2) exp(−x)/(h³c²) = 5.07e-04 mA/cm², with q the electron's charge and x the gap over kT. So a weak edge lowers the current, and isn't allowed to raise the open-circuit voltage, V = kT ln(J/J₀ + 1)/q. The efficiency is the greatest power on the diode's curve, J × V × the fill factor, over the sunlight's. All the sunlight above the gap would give 66.7 mA/cm² and 14.7%, which is Shockley and Queisser's limit. Defects, reflection and transport are left out.

| Thickness (nm) | J (mA/cm²) | Share of the light above the gap (%) | V (V) | Fill factor | Efficiency (%) |
| --- | --- | --- | --- | --- | --- |
| 50 | 18.89 | 28 | 0.272 | 0.703 | 3.6 |
| 100 | 25.26 | 38 | 0.280 | 0.709 | 5.0 |
| 200 | 30.92 | 46 | 0.285 | 0.712 | 6.3 |
| 500 | 37.95 | 57 | 0.290 | 0.715 | 7.9 |
| 1000 | 43.54 | 65 | 0.294 | 0.718 | 9.2 |
| 2000 | 48.68 | 73 | 0.297 | 0.719 | 10.4 |
| 5000 | 53.30 | 80 | 0.299 | 0.721 | 11.5 |

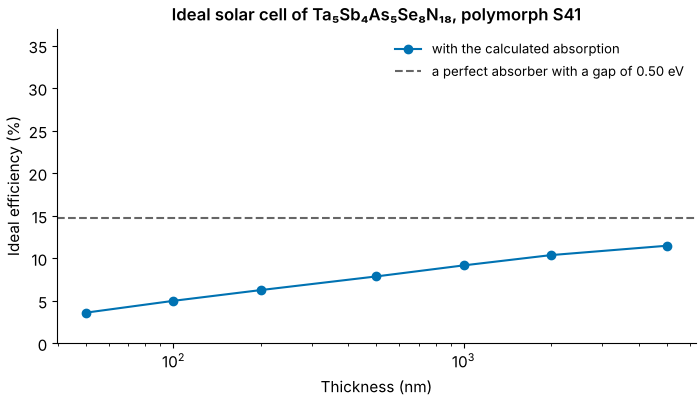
An ideal solar cell's efficiency against the film's thickness, with two passes of the light and a perfect absorber's dark current.

#### Error bars

Each value was found again from the coarser mesh's spectrum, and with the gap raised by its own error bar. Its error bar is the root of the sum of the two changes' squares. That covers the sampling of the Brillouin zone alone. The last column has each value with r²SCAN+rVV10's own gap, and so shows how much it hangs on the functional. Neither covers excitons, local fields or the lattice's motion.

|  | Finer mesh | Coarser mesh | Gap raised by its error bar | ± | With no shift |
| --- | --- | --- | --- | --- | --- |
| Mean electronic permittivity after the shift | 7.650 | 7.746 | 7.633 | 0.098 | 8.439 |
| Least principal permittivity | 7.106 | 7.217 | 7.092 | 0.111 | 7.761 |
| Greatest principal permittivity | 8.202 | 8.166 | 8.183 | 0.041 | 9.140 |
| Mean index at 2500 nm | 2.7917 | 2.8120 | 2.7884 | 0.0206 | – |
| Birefringence at 2500 nm without local fields | 0.2108 | 0.1829 | 0.2098 | 0.0279 | – |
| Energy at which absorption first reaches 1 per µm (eV) | 1.457 | 1.125 | 1.465 | 0.332 | 1.086 |
| Absorption 0.5 eV above the least direct gap (1/µm) | 0.48 | 0.96 | 0.48 | 0.48 | 0.30 |
| Absorption 1 eV above the least direct gap (1/µm) | 3.22 | 3.82 | 3.24 | 0.60 | 2.38 |
| Ideal solar efficiency of a 500 nm film (%) | 7.87 | 8.09 | 8.09 | 0.31 | – |
| Ideal solar efficiency of a 2 µm film (%) | 10.38 | 10.30 | 10.68 | 0.31 | – |
| Solar limit of a perfect absorber with the same gap (%) | 14.73 | 14.73 | 15.22 | 0.49 | – |
| Reflectance at 589 nm (%) | 27.73 | 27.05 | 27.82 | 0.68 | 30.41 |

The error bar of HSE06's gaps is the 0.0098 eV between its two meshes, and covers the mesh alone.

#### Limits

The least gap is 0.12 eV under the least direct one, and absorption between the two, which needs a phonon, is left out.

The shift rests on HSE06. Another hybrid can give another gap, which the error bars don't cover.

The exciton's radius is too small for the hydrogen model, so its binding is only a rough size.

Local fields differ between the axes, so they can change the birefringence by far more than its error bar here. A self-consistent response to a field includes them, and this spectrum doesn't.

Gaussians at a few k-points give the absorption just above the edge as separate bumps, and what they spill under the least direct gap is cut from ε₂ but kept in ε₁. So the onset and any thin film's efficiency are rough.

HSE06's gap may not have fully settled, since a run with more cycles gives a slightly different one. The error bars don't cover that.



Further known sources of error: the limited number of empty bands.

